# Simulated properties of Cs6KTlZn6Au4Cl24, polymorph S25

The nominal charges in Cs6KTlZn6Au4Cl24 are Cs +1, K +1, Tl +1, Zn +2, Au +1 and Cl -1. A structure search gave the polymorphs and their orderings their names. “The learned potential” is the interatomic potential of that search. Our DFT code, like VASP, is a plane-wave DFT code. These logs supplement a report on the compound, whose other calculations supply the inputs that aren't derived here.

S25, an ordered state, as relaxed in r²SCAN+rVV10 with no U, in fractional coordinates:
P1; a 10.176, b 12.349, c 12.471, α 107.5, β 112.9, γ 104.8
Cs 0.204 0.323 0.344
Cs 0.336 0.970 0.235
Cs 0.880 0.982 0.423
Cs 0.781 0.665 0.004
Cs 0.462 0.989 0.646
Cs 0.228 0.676 0.775
K 0.536 0.258 0.056
Tl 0.670 0.703 0.632
Zn 0.750 0.020 0.067
Zn 0.403 0.324 0.719
Zn 0.768 0.335 0.582
Zn 0.131 0.651 0.316
Zn 0.425 0.655 0.213
Zn 0.125 0.988 0.892
Au 0.888 0.122 0.888
Au 0.095 0.376 0.825
Au 0.730 0.614 0.396
Au 0.896 0.439 0.367
Cl 0.964 0.998 0.182
Cl 0.533 0.812 0.412
Cl 0.842 0.212 0.051
Cl 0.684 0.137 0.543
Cl 0.622 0.322 0.855
Cl 0.643 0.083 0.187
Cl 0.431 0.504 0.708
Cl 0.279 0.637 0.491
Cl 0.961 0.362 0.517
Cl 0.244 0.157 0.086
Cl 0.603 0.407 0.489
Cl 0.861 0.505 0.208
Cl 0.474 0.484 0.224
Cl 0.927 0.473 0.803
Cl 0.158 0.575 0.136
Cl 0.013 0.807 0.895
Cl 0.109 0.829 0.338
Cl 0.263 0.284 0.832
Cl 0.500 0.722 0.091
Cl 0.611 0.859 0.866
Cl 0.314 0.989 0.841
Cl 0.976 0.758 0.560
Cl 0.923 0.004 0.730
Cl 0.270 0.159 0.523
Cs has 8 to 10 Cl at 3.32–4.12 Å (uncounted ones from 4.12); K has 8 Cl at 3.07–3.33 Å; Tl has 8 Cl at 3.29–3.61 Å; Zn has 4 Cl at 2.19–2.42 Å; Au has 2 Cl at 2.27–2.33 Å.
By those neighbours, the Cs polyhedra share corners, edges and faces with one another and form a three-dimensional network; no two K share an anion; no two Tl share an anion; the Zn polyhedra share corners with one another and form isolated groups; no two Au share an anion. All the bonds between cations and anions together form a three-dimensional network.

A calculation below may use another cell or other axes, or relax the structure again.

## Charges and bonding of Cs6KTlZn6Au4Cl24 in polymorph S25

It is one ordered structure, in space group P1.

Bader's analysis divides space at the surfaces across which the electron density has no gradient, so that each nucleus has a basin. The basins were found in the density of all electrons, rebuilt from the projector-augmented waves, with the weights of Yu and Trinkle in critic2. The smooth valence density was then added up in them, since a grid can't resolve the cusps at the nuclei.

The cell has 42 atoms, and these vectors in Å, which fix the axes x, y and z and all fractional coordinates: a₁ = (10.1757, 0.0115, -0.0030); a₂ = (-3.1623, 11.9375, 0.0086); a₃ = (-4.8366, -5.1672, 10.2686). The density is that of r²SCAN+rVV10 in VASP at 600 eV, on a 3×2×3 mesh of k-points, and is tabulated on a grid of 180×216×216 points.

```
       N       E                     dE             d eps       ncg     rms          rms(c)
DAV:   1    -0.668312864272E+03   -0.66831E+03   -0.89728E+00  7170   0.154E+01    0.872E+00
DAV:   2    -0.668271145970E+03    0.41718E-01   -0.88964E-01  8145   0.132E+01    0.571E+00
DAV:   3    -0.668258835109E+03    0.12311E-01   -0.17167E-01  8760   0.522E+00    0.138E+00
DAV:   4    -0.668264979843E+03   -0.61447E-02   -0.79610E-02  8340   0.148E+00    0.616E-01
DAV:   5    -0.668261766722E+03    0.32131E-02   -0.95996E-03  8595   0.887E-01    0.367E-01
DAV:   6    -0.668261983123E+03   -0.21640E-03   -0.48354E-03  8430   0.371E-01    0.200E-01
DAV:   7    -0.668262045345E+03   -0.62223E-04   -0.98374E-04  8460   0.292E-01    0.645E-02
DAV:   8    -0.668262023861E+03    0.21485E-04   -0.28327E-04  8265   0.133E-01    0.552E-02
DAV:   9    -0.668261993369E+03    0.30491E-04   -0.27366E-05  4380   0.546E-02    0.284E-02
DAV:  10    -0.668261979293E+03    0.14076E-04   -0.19496E-04  6045   0.857E-02    0.179E-02
DAV:  11    -0.668261981265E+03   -0.19719E-05   -0.47694E-05  4785   0.444E-02
   1 F= -.66826198E+03 E0= -.66826198E+03  d E =-.476796E-45
```

This is critic2's table, with the atoms in order of atomic number. Volumes are in bohr³, each of 0.14818 Å³. The last column has the valence electrons in each basin, and the columns cp, ncp and mult, which label the sites, aren't used. Nor are Pop and Lap, the sums of the whole density and its Laplacian, which the cusps spoil.

```
* Integrated atomic properties
# Integrable properties 1 to 4
# Id   cp   ncp   Name  Z   mult     Volume            Pop             Lap          electrons
  1    1    1      Cl   17  --   2.16920249E+02  1.74887513E+01 -3.33380134E+00  7.70052609E+00
  2    2    2      Cl   17  --   2.03352447E+02  1.76482389E+01  1.56381543E-01  7.69035065E+00
  3    3    3      Cl   17  --   1.92507286E+02  1.74358807E+01  4.65184604E-01  7.51220449E+00
  4    4    4      Cl   17  --   2.22180267E+02  1.75234307E+01  2.75384904E-01  7.67483709E+00
  5    5    5      Cl   17  --   2.30690030E+02  1.76391435E+01  6.40465215E+00  7.68844728E+00
  6    6    6      Cl   17  --   2.39255651E+02  1.75718902E+01 -5.48933399E-01  7.69799925E+00
  7    7    7      Cl   17  --   2.26431507E+02  1.76543850E+01 -1.87410809E+00  7.69524573E+00
  8    8    8      Cl   17  --   2.12911046E+02  1.75738230E+01 -7.25240512E+00  7.66781625E+00
  9    9    9      Cl   17  --   2.01968356E+02  1.74379155E+01 -7.11044426E+00  7.50920907E+00
  10   10   10     Cl   17  --   2.21998011E+02  1.78072000E+01  1.06472209E+00  7.69395589E+00
  11   11   11     Cl   17  --   2.33250646E+02  1.75227803E+01  1.50299174E+00  7.66029475E+00
  12   12   12     Cl   17  --   1.86412801E+02  1.84105266E+01 -3.39336494E+00  7.51111247E+00
  13   13   13     Cl   17  --   2.09105610E+02  1.74137943E+01  1.75666958E+00  7.51050573E+00
  14   14   14     Cl   17  --   2.01618044E+02  1.73894700E+01 -1.58891528E+01  7.48971655E+00
  15   15   15     Cl   17  --   2.27906846E+02  1.77822226E+01  7.28687663E-01  7.62352637E+00
  16   16   16     Cl   17  --   2.31455814E+02  1.77705633E+01 -5.25072380E-02  7.69697560E+00
  17   17   17     Cl   17  --   2.15242369E+02  1.76365288E+01 -1.37029119E+00  7.68275262E+00
  18   18   18     Cl   17  --   2.12252037E+02  1.72890635E+01  4.87574441E+00  7.50655403E+00
  19   19   19     Cl   17  --   2.63225943E+02  1.79674575E+01  2.08318700E+00  7.69082717E+00
  20   20   20     Cl   17  --   2.16128529E+02  1.76282837E+01  7.30506922E-01  7.68966593E+00
  21   21   21     Cl   17  --   2.23084967E+02  1.75733530E+01  2.40404044E+00  7.69805378E+00
  22   22   22     Cl   17  --   2.07729906E+02  1.74609067E+01  5.68209205E-01  7.50952747E+00
  23   23   23     Cl   17  --   1.85046917E+02  1.74603034E+01  2.58298306E+00  7.49247920E+00
  24   24   24     Cl   17  --   2.33841581E+02  1.75416194E+01 -9.10477562E-01  7.69894313E+00
  25   25   25     K    19  --   1.39568007E+02  1.78436663E+01 -1.27443907E+00  8.13606658E+00
  26   26   26     Zn   30  --   8.48640059E+01  2.80366965E+01 -3.87697618E-01  1.08603344E+01
  27   27   27     Zn   30  --   8.74613255E+01  2.80110774E+01 -1.75312046E+00  1.08659972E+01
  28   28   28     Zn   30  --   8.59845234E+01  2.79822024E+01 -7.37214390E-01  1.08531874E+01
  29   29   29     Zn   30  --   8.25013971E+01  2.78937208E+01  5.11719445E-02  1.08579959E+01
  30   30   30     Zn   30  --   8.32344046E+01  2.79083003E+01 -2.30501213E+00  1.08601304E+01
  31   31   31     Zn   30  --   8.13249920E+01  2.80216409E+01 -1.51863864E+00  1.08536935E+01
  32   32   32     Cs   55  --   2.57238053E+02  5.25533069E+01  2.12693281E+00  8.12311314E+00
  33   33   33     Cs   55  --   2.70400931E+02  5.24833224E+01 -1.12123107E+00  8.11902884E+00
  34   34   34     Cs   55  --   2.67990939E+02  5.28358116E+01  4.12988550E+00  8.11556560E+00
  35   35   35     Cs   55  --   2.67350842E+02  5.26734232E+01 -8.34544036E-01  8.11504494E+00
  36   36   36     Cs   55  --   2.49330556E+02  5.24894881E+01 -9.05933081E-01  8.12961976E+00
  37   37   37     Cs   55  --   2.51601207E+02  5.40963152E+01  4.14528489E+00  8.12705640E+00
  38   38   38     Au   79  --   2.02419669E+02  7.64725305E+01  7.12711420E-01  1.86796190E+01
  39   39   39     Au   79  --   2.13961843E+02  8.64142750E+01  1.29422362E+01  1.86757615E+01
  40   40   40     Au   79  --   1.77208898E+02  7.57859009E+01 -9.10332840E-01  1.87122601E+01
  41   41   41     Au   79  --   1.88766624E+02  7.61144926E+01  2.88415460E+00  1.86892736E+01
  42   42   42     Tl   81  --   2.15816818E+02  7.77540450E+01  8.91926584E-01  1.42347246E+01
------------------------------------------------------------------------------------------------
  Sum                            8.42154190E+03  1.31799775E+03  3.36222161E-11  3.94000000E+02
```

critic2 took 17.6 s, reading the grids included, with 16 threads (Intel(R) Xeon(R) Processor).

The basins hold 394.000 of the cell's 394 valence electrons, and fill 1247.94 of its 1247.94 Å³. An atom's charge is the valence count that the calculation gives it, less the electrons N in its basin. Its radius is that of a sphere of the basin's volume.

| Site | Atoms | Fractional position | Valence | N | Charge (e) | Volume (Å³) | Radius (Å) |
| --- | --- | --- | --- | --- | --- | --- | --- |
| Cs1 | 1 | 0.204 0.323 0.344 | 9 | 8.123 | +0.877 | 38.12 | 2.09 |
| Cs2 | 1 | 0.336 0.970 0.235 | 9 | 8.119 | +0.881 | 40.07 | 2.12 |
| Cs3 | 1 | 0.880 0.982 0.423 | 9 | 8.116 | +0.884 | 39.71 | 2.12 |
| Cs4 | 1 | 0.781 0.665 0.004 | 9 | 8.115 | +0.885 | 39.62 | 2.11 |
| Cs5 | 1 | 0.462 0.989 0.646 | 9 | 8.130 | +0.870 | 36.95 | 2.07 |
| Cs6 | 1 | 0.228 0.676 0.775 | 9 | 8.127 | +0.873 | 37.28 | 2.07 |
| K | 1 | 0.536 0.258 0.056 | 9 | 8.136 | +0.864 | 20.68 | 1.70 |
| Tl | 1 | 0.670 0.703 0.632 | 15 | 14.235 | +0.765 | 31.98 | 1.97 |
| Zn1 | 1 | 0.750 0.020 0.067 | 12 | 10.860 | +1.140 | 12.58 | 1.44 |
| Zn2 | 1 | 0.403 0.324 0.719 | 12 | 10.866 | +1.134 | 12.96 | 1.46 |
| Zn3 | 1 | 0.768 0.335 0.582 | 12 | 10.853 | +1.147 | 12.74 | 1.45 |
| Zn4 | 1 | 0.131 0.651 0.316 | 12 | 10.858 | +1.142 | 12.23 | 1.43 |
| Zn5 | 1 | 0.425 0.655 0.213 | 12 | 10.860 | +1.140 | 12.33 | 1.43 |
| Zn6 | 1 | 0.125 0.988 0.892 | 12 | 10.854 | +1.146 | 12.05 | 1.42 |
| Au1 | 1 | 0.888 0.122 0.888 | 19 | 18.680 | +0.320 | 30.00 | 1.93 |
| Au2 | 1 | 0.095 0.376 0.825 | 19 | 18.676 | +0.324 | 31.71 | 1.96 |
| Au3 | 1 | 0.730 0.614 0.396 | 19 | 18.712 | +0.288 | 26.26 | 1.84 |
| Au4 | 1 | 0.896 0.439 0.367 | 19 | 18.689 | +0.311 | 27.97 | 1.88 |
| Cl1 | 1 | 0.964 0.998 0.182 | 7 | 7.700 | -0.700 | 32.14 | 1.97 |
| Cl2 | 1 | 0.533 0.812 0.412 | 7 | 7.690 | -0.690 | 30.13 | 1.93 |
| Cl3 | 1 | 0.842 0.212 0.051 | 7 | 7.512 | -0.512 | 28.53 | 1.90 |
| Cl4 | 1 | 0.684 0.137 0.543 | 7 | 7.675 | -0.675 | 32.92 | 1.99 |
| Cl5 | 1 | 0.622 0.322 0.855 | 7 | 7.688 | -0.688 | 34.18 | 2.01 |
| Cl6 | 1 | 0.643 0.083 0.187 | 7 | 7.698 | -0.698 | 35.45 | 2.04 |
| Cl7 | 1 | 0.431 0.504 0.708 | 7 | 7.695 | -0.695 | 33.55 | 2.00 |
| Cl8 | 1 | 0.279 0.637 0.491 | 7 | 7.668 | -0.668 | 31.55 | 1.96 |
| Cl9 | 1 | 0.961 0.362 0.517 | 7 | 7.509 | -0.509 | 29.93 | 1.93 |
| Cl10 | 1 | 0.244 0.157 0.086 | 7 | 7.694 | -0.694 | 32.90 | 1.99 |
| Cl11 | 1 | 0.603 0.407 0.489 | 7 | 7.660 | -0.660 | 34.56 | 2.02 |
| Cl12 | 1 | 0.861 0.505 0.208 | 7 | 7.511 | -0.511 | 27.62 | 1.88 |
| Cl13 | 1 | 0.474 0.484 0.224 | 7 | 7.511 | -0.511 | 30.99 | 1.95 |
| Cl14 | 1 | 0.927 0.473 0.803 | 7 | 7.490 | -0.490 | 29.88 | 1.92 |
| Cl15 | 1 | 0.158 0.575 0.136 | 7 | 7.623 | -0.623 | 33.77 | 2.01 |
| Cl16 | 1 | 0.013 0.807 0.895 | 7 | 7.697 | -0.697 | 34.30 | 2.02 |
| Cl17 | 1 | 0.109 0.829 0.338 | 7 | 7.683 | -0.683 | 31.90 | 1.97 |
| Cl18 | 1 | 0.263 0.284 0.832 | 7 | 7.507 | -0.507 | 31.45 | 1.96 |
| Cl19 | 1 | 0.500 0.722 0.091 | 7 | 7.691 | -0.691 | 39.01 | 2.10 |
| Cl20 | 1 | 0.611 0.859 0.866 | 7 | 7.690 | -0.690 | 32.03 | 1.97 |
| Cl21 | 1 | 0.314 0.989 0.841 | 7 | 7.698 | -0.698 | 33.06 | 1.99 |
| Cl22 | 1 | 0.976 0.758 0.560 | 7 | 7.510 | -0.510 | 30.78 | 1.94 |
| Cl23 | 1 | 0.923 0.004 0.730 | 7 | 7.492 | -0.492 | 27.42 | 1.87 |
| Cl24 | 1 | 0.270 0.159 0.523 | 7 | 7.699 | -0.699 | 34.65 | 2.02 |

For an error bar the charges were found again in r²SCAN with lighter settings: 500 eV, a 1×1×1 mesh, a grid of 144×180×180 points and no rVV10.

```
* Integrated atomic properties
# Integrable properties 1 to 4
# Id   cp   ncp   Name  Z   mult     Volume            Pop             Lap          electrons
  1    1    1      Cl   17  --   2.16896090E+02  1.83345923E+01  1.18720528E+01  7.70248625E+00
  2    2    2      Cl   17  --   2.03255342E+02  1.76283487E+01  3.86667831E+00  7.69104875E+00
  3    3    3      Cl   17  --   1.92575992E+02  1.87778406E+01  1.10543591E+01  7.51304200E+00
  4    4    4      Cl   17  --   2.22138346E+02  1.76254669E+01 -1.23473254E-01  7.67563482E+00
  5    5    5      Cl   17  --   2.30661950E+02  1.77030987E+01  2.18858265E+00  7.69044876E+00
  6    6    6      Cl   17  --   2.39316695E+02  1.77515442E+01 -2.92910878E+00  7.70029945E+00
  7    7    7      Cl   17  --   2.26457685E+02  1.74623200E+01 -1.93969359E+00  7.69621337E+00
  8    8    8      Cl   17  --   2.12813544E+02  1.73024608E+01  2.03345169E+00  7.66782642E+00
  9    9    9      Cl   17  --   2.02045930E+02  1.74110848E+01 -9.61920908E+00  7.51006254E+00
  10   10   10     Cl   17  --   2.22017187E+02  1.74978521E+01 -4.78217832E-01  7.69635539E+00
  11   11   11     Cl   17  --   2.33135202E+02  1.74724932E+01  6.72236679E+00  7.66085495E+00
  12   12   12     Cl   17  --   1.86418567E+02  1.73594518E+01  2.16690025E+01  7.51260782E+00
  13   13   13     Cl   17  --   2.09232302E+02  1.75891965E+01  2.67973930E+00  7.51132575E+00
  14   14   14     Cl   17  --   2.01514193E+02  1.71906645E+01 -8.72893073E-01  7.48898605E+00
  15   15   15     Cl   17  --   2.27850427E+02  1.72814198E+01 -2.06500546E-01  7.62394449E+00
  16   16   16     Cl   17  --   2.31462901E+02  1.78252187E+01  1.00091091E+01  7.69792466E+00
  17   17   17     Cl   17  --   2.15236220E+02  1.74753746E+01 -4.19629831E+00  7.68373607E+00
  18   18   18     Cl   17  --   2.12138273E+02  1.81274240E+01  5.81008184E-01  7.50691177E+00
  19   19   19     Cl   17  --   2.63394333E+02  1.75961140E+01 -7.94037441E+00  7.69199689E+00
  20   20   20     Cl   17  --   2.16110715E+02  1.75885052E+01 -1.91844792E+00  7.69057894E+00
  21   21   21     Cl   17  --   2.22987135E+02  1.74987888E+01 -5.31477622E+00  7.69967808E+00
  22   22   22     Cl   17  --   2.07625425E+02  1.71168159E+01  1.07669234E+00  7.50961347E+00
  23   23   23     Cl   17  --   1.85112661E+02  1.72496199E+01 -8.14514135E+00  7.49334272E+00
  24   24   24     Cl   17  --   2.33827949E+02  1.73675334E+01 -6.82011490E-02  7.70048441E+00
  25   25   25     K    19  --   1.39569861E+02  1.83767808E+01 -8.50465670E+00  8.13396388E+00
  26   26   26     Zn   30  --   8.48173165E+01  2.94038473E+01  1.25106203E+00  1.08598356E+01
  27   27   27     Zn   30  --   8.75944688E+01  2.80823420E+01  1.88989018E+00  1.08672620E+01
  28   28   28     Zn   30  --   8.60315743E+01  2.75870253E+01  3.51279841E-01  1.08534072E+01
  29   29   29     Zn   30  --   8.25483456E+01  2.87903633E+01  4.68330846E+00  1.08581461E+01
  30   30   30     Zn   30  --   8.32452915E+01  2.80129037E+01 -1.45896710E+00  1.08601529E+01
  31   31   31     Zn   30  --   8.13479646E+01  2.78823646E+01  2.85710238E+00  1.08541412E+01
  32   32   32     Cs   55  --   2.57308475E+02  5.23847293E+01 -4.18645167E+01  8.12154145E+00
  33   33   33     Cs   55  --   2.70502843E+02  5.23219604E+01  1.45939826E+00  8.11753823E+00
  34   34   34     Cs   55  --   2.68103262E+02  5.24028416E+01 -6.23648195E+00  8.11418761E+00
  35   35   35     Cs   55  --   2.67466739E+02  5.23895275E+01  8.47107272E-01  8.11269750E+00
  36   36   36     Cs   55  --   2.49466408E+02  5.23911253E+01 -1.14496026E+00  8.12828819E+00
  37   37   37     Cs   55  --   2.51693219E+02  5.23094110E+01 -3.26624875E+00  8.12509572E+00
  38   38   38     Au   79  --   2.02207302E+02  1.00870524E+02 -7.61912271E+00  1.86766964E+01
  39   39   39     Au   79  --   2.13790435E+02  7.54767434E+01  6.37965974E-01  1.86725939E+01
  40   40   40     Au   79  --   1.76888523E+02  7.55449372E+01 -1.05401879E+01  1.87098731E+01
  41   41   41     Au   79  --   1.88809547E+02  1.03371909E+02  3.81807789E+01  1.86866005E+01
  42   42   42     Tl   81  --   2.15925258E+02  7.59504518E+01 -1.52345835E+00  1.42325740E+01
------------------------------------------------------------------------------------------------
  Sum                            8.42154190E+03  1.35578302E+03 -6.07476291E-11  3.93999999E+02
```

critic2 took 16.3 s, reading the grids included, with 16 threads (Intel(R) Xeon(R) Processor).

Then they were found with those settings in the hybrid HSE06.

```
       N       E                     dE             d eps       ncg     rms          rms(c)
DAV:   1    -0.154776988645E+03   -0.15478E+03   -0.54770E+00   720   0.362E+01    0.304E+01
DAV:   2    -0.154893084737E+03   -0.11610E+00   -0.10409E+00   720   0.391E+00    0.264E+01
DAV:   3    -0.154888888300E+03    0.41964E-02   -0.80985E-02   840   0.243E+00    0.208E+01
DAV:   4    -0.154886135791E+03    0.27525E-02   -0.14779E-02   660   0.123E+00    0.160E+01
DAV:   5    -0.154885884076E+03    0.25171E-03   -0.80139E-03   600   0.407E-01    0.121E+01
DAV:   6    -0.154885998387E+03   -0.11431E-03   -0.85608E-04   420   0.146E-01    0.930E+00
DAV:   7    -0.154886099392E+03   -0.10100E-03   -0.68149E-04   420   0.148E-01    0.704E+00
DAV:   8    -0.154886198316E+03   -0.98924E-04   -0.48783E-04   420   0.150E-01    0.536E+00
DAV:   9    -0.154886289566E+03   -0.91250E-04   -0.40938E-04   420   0.136E-01    0.409E+00
DAV:  10    -0.154886363680E+03   -0.74114E-04   -0.30830E-04   420   0.117E-01    0.313E+00
DAV:  11    -0.154886420357E+03   -0.56677E-04   -0.22252E-04   420   0.102E-01    0.240E+00
DAV:  12    -0.154886460585E+03   -0.40228E-04   -0.15223E-04   420   0.863E-02    0.185E+00
DAV:  13    -0.154886488910E+03   -0.28325E-04   -0.10655E-04   420   0.731E-02    0.143E+00
DAV:  14    -0.154886508282E+03   -0.19372E-04   -0.69149E-05   420   0.593E-02
   1 F= -.15488651E+03 E0= -.15488651E+03  d E =-.852309E-73
```

```
* Integrated atomic properties
# Integrable properties 1 to 4
# Id   cp   ncp   Name  Z   mult     Volume            Pop             Lap          electrons
  1    1    1      Cl   17  --   2.17152958E+02  1.83380823E+01  1.11699385E+01  7.70481685E+00
  2    2    2      Cl   17  --   2.03736021E+02  1.76349917E+01  3.48344864E+00  7.69780737E+00
  3    3    3      Cl   17  --   1.93115254E+02  1.87859181E+01  1.09589956E+01  7.52068342E+00
  4    4    4      Cl   17  --   2.22611694E+02  1.76304886E+01 -3.17626422E-01  7.68047926E+00
  5    5    5      Cl   17  --   2.31015611E+02  1.77072381E+01  1.95902206E+00  7.69452449E+00
  6    6    6      Cl   17  --   2.39786151E+02  1.77563473E+01 -2.84278254E+00  7.70379003E+00
  7    7    7      Cl   17  --   2.26879213E+02  1.74673481E+01 -2.02136415E+00  7.70167927E+00
  8    8    8      Cl   17  --   2.13369051E+02  1.73095598E+01  2.25900556E+00  7.67538703E+00
  9    9    9      Cl   17  --   2.02836811E+02  1.74197636E+01 -9.93749417E+00  7.51917705E+00
  10   10   10     Cl   17  --   2.22324306E+02  1.75022833E+01 -5.20609500E-01  7.69986785E+00
  11   11   11     Cl   17  --   2.33945097E+02  1.74807985E+01  4.38011124E+00  7.66975375E+00
  12   12   12     Cl   17  --   1.86817469E+02  1.73658066E+01  2.12667611E+01  7.51936477E+00
  13   13   13     Cl   17  --   2.09725346E+02  1.75949232E+01  2.63407278E+00  7.51778538E+00
  14   14   14     Cl   17  --   2.02098880E+02  1.71980313E+01  1.08036644E+00  7.49724018E+00
  15   15   15     Cl   17  --   2.28548763E+02  1.72856756E+01 -1.57070868E-01  7.62920687E+00
  16   16   16     Cl   17  --   2.31906011E+02  1.78312350E+01  1.17355884E+01  7.70383990E+00
  17   17   17     Cl   17  --   2.15492477E+02  1.74789245E+01 -4.44381151E+00  7.68693318E+00
  18   18   18     Cl   17  --   2.12861402E+02  1.81366975E+01  9.32925837E-01  7.51645012E+00
  19   19   19     Cl   17  --   2.64178444E+02  1.76009831E+01 -8.14756083E+00  7.69721628E+00
  20   20   20     Cl   17  --   2.16613588E+02  1.75955949E+01 -1.41027454E+00  7.69710514E+00
  21   21   21     Cl   17  --   2.23258319E+02  1.75029516E+01 -5.20571806E+00  7.70266762E+00
  22   22   22     Cl   17  --   2.08314578E+02  1.71276020E+01  1.37137549E+00  7.52079184E+00
  23   23   23     Cl   17  --   1.85586915E+02  1.72582591E+01 -9.93952099E+00  7.50190148E+00
  24   24   24     Cl   17  --   2.34144704E+02  1.73713366E+01 -1.98224168E-01  7.70357288E+00
  25   25   25     K    19  --   1.39847358E+02  1.83765227E+01 -8.35270526E+00  8.13322844E+00
  26   26   26     Zn   30  --   8.38934007E+01  2.93953242E+01  1.35770104E+00  1.08511050E+01
  27   27   27     Zn   30  --   8.65557449E+01  2.80739115E+01  1.80627535E+00  1.08588837E+01
  28   28   28     Zn   30  --   8.50473612E+01  2.75784760E+01  5.19178292E-01  1.08450559E+01
  29   29   29     Zn   30  --   8.16683342E+01  2.87805979E+01  4.64536586E+00  1.08485881E+01
  30   30   30     Zn   30  --   8.23966221E+01  2.80050303E+01 -1.42066194E+00  1.08524337E+01
  31   31   31     Zn   30  --   8.05240246E+01  2.78738836E+01  1.86094943E+00  1.08455278E+01
  32   32   32     Cs   55  --   2.57076999E+02  5.23824142E+01 -4.20129919E+01  8.11908245E+00
  33   33   33     Cs   55  --   2.70364976E+02  5.23201775E+01  1.27353564E+00  8.11430408E+00
  34   34   34     Cs   55  --   2.67992270E+02  5.24006794E+01 -5.40100174E+00  8.11140418E+00
  35   35   35     Cs   55  --   2.67247967E+02  5.23874342E+01  5.70530154E-01  8.11076160E+00
  36   36   36     Cs   55  --   2.49196625E+02  5.23887179E+01 -1.23845385E+00  8.12504941E+00
  37   37   37     Cs   55  --   2.51404335E+02  5.23067485E+01 -3.25885209E+00  8.12268608E+00
  38   38   38     Au   79  --   2.00944867E+02  1.00854305E+02 -8.47669390E+00  1.86611897E+01
  39   39   39     Au   79  --   2.12426327E+02  7.54609409E+01  1.60009041E-01  1.86578945E+01
  40   40   40     Au   79  --   1.76047482E+02  7.55365736E+01 -7.61829860E+00  1.87020083E+01
  41   41   41     Au   79  --   1.87448274E+02  1.03353788E+02  3.92460880E+01  1.86696077E+01
  42   42   42     Tl   81  --   2.15139865E+02  7.59257334E+01 -1.74952750E+00  1.42091466E+01
------------------------------------------------------------------------------------------------
  Sum                            8.42154190E+03  1.35578210E+03 -1.29398714E-11  3.93999999E+02
```

The error bar is the root of the sum of the squares of the two changes in each element's mean. It covers the settings and the choice between these two functionals, and not the choice of how to divide space.

| Element | First run (e) | Lighter settings (e) | HSE06 (e) | ± |
| --- | --- | --- | --- | --- |
| Cs | +0.878 | +0.880 | +0.883 | 0.003 |
| K | +0.864 | +0.866 | +0.867 | 0.002 |
| Tl | +0.765 | +0.767 | +0.791 | 0.024 |
| Zn | +1.141 | +1.141 | +1.150 | 0.009 |
| Au | +0.311 | +0.314 | +0.327 | 0.014 |
| Cl | -0.625 | -0.626 | -0.632 | 0.006 |

Hirshfeld's rule divides space otherwise. It shares the density at each point among the atoms in proportion to their free, neutral densities, and usually gives smaller charges. Here it was applied to the smooth valence density of the first run.

```
* Integrated atomic properties
# Integrable properties 1 to 4
# Id   cp   ncp   Name  Z   mult     Volume            Pop             Lap          electrons
  1    1    1      Cl   17  --   1.67619983E+02  1.70097072E+01 -9.13179083E-01  7.22393533E+00
  2    2    2      Cl   17  --   1.60143963E+02  1.71719537E+01 -9.03246490E-01  7.21620334E+00
  3    3    3      Cl   17  --   1.57930507E+02  1.70226089E+01 -5.76926595E-01  7.10074815E+00
  4    4    4      Cl   17  --   1.72634763E+02  1.70680541E+01 -8.15183682E-01  7.22163730E+00
  5    5    5      Cl   17  --   1.78486268E+02  1.71888599E+01 -7.96636194E-01  7.24038379E+00
  6    6    6      Cl   17  --   1.78935337E+02  1.70959249E+01 -8.90337918E-01  7.22424527E+00
  7    7    7      Cl   17  --   1.73031130E+02  1.71838400E+01 -8.81386718E-01  7.22685886E+00
  8    8    8      Cl   17  --   1.65849166E+02  1.71038049E+01 -8.58487557E-01  7.19993526E+00
  9    9    9      Cl   17  --   1.61849415E+02  1.70237270E+01 -5.97837462E-01  7.09668919E+00
  10   10   10     Cl   17  --   1.71490366E+02  1.73430404E+01 -8.59461246E-01  7.23213539E+00
  11   11   11     Cl   17  --   1.74227133E+02  1.70745471E+01 -7.85385057E-01  7.21353365E+00
  12   12   12     Cl   17  --   1.52848474E+02  1.79980010E+01 -5.75597239E-01  7.10054688E+00
  13   13   13     Cl   17  --   1.66941589E+02  1.69971151E+01 -5.61798790E-01  7.09552586E+00
  14   14   14     Cl   17  --   1.66047904E+02  1.69931471E+01 -4.87129832E-01  7.09488500E+00
  15   15   15     Cl   17  --   1.74831241E+02  1.72949058E+01 -7.57976820E-01  7.13755314E+00
  16   16   16     Cl   17  --   1.73607641E+02  1.72901413E+01 -9.22479697E-01  7.21858245E+00
  17   17   17     Cl   17  --   1.66512422E+02  1.71578628E+01 -8.85687772E-01  7.20670225E+00
  18   18   18     Cl   17  --   1.67258711E+02  1.68890382E+01 -5.30271142E-01  7.10802841E+00
  19   19   19     Cl   17  --   1.89278910E+02  1.74884344E+01 -8.85013918E-01  7.21397217E+00
  20   20   20     Cl   17  --   1.67084250E+02  1.71498207E+01 -9.13201654E-01  7.21321833E+00
  21   21   21     Cl   17  --   1.68783866E+02  1.70965911E+01 -8.92320468E-01  7.22377606E+00
  22   22   22     Cl   17  --   1.68575033E+02  1.71293955E+01 -5.42346001E-01  7.17960866E+00
  23   23   23     Cl   17  --   1.54331783E+02  1.70551061E+01 -5.39180977E-01  7.08863112E+00
  24   24   24     Cl   17  --   1.74174903E+02  1.70586741E+01 -9.19848976E-01  7.21838628E+00
  25   25   25     K    19  --   2.45495995E+02  1.85586674E+01  1.87329818E+00  8.84214552E+00
  26   26   26     Zn   30  --   1.40979868E+02  2.88353711E+01  7.62840119E-01  1.16591399E+01
  27   27   27     Zn   30  --   1.49713574E+02  2.88127023E+01  7.47302122E-01  1.16675254E+01
  28   28   28     Zn   30  --   1.47695377E+02  2.87923052E+01  8.44994363E-01  1.16626741E+01
  29   29   29     Zn   30  --   1.37133458E+02  2.86987197E+01  7.98056031E-01  1.16627478E+01
  30   30   30     Zn   30  --   1.43735360E+02  2.87232335E+01  8.16885699E-01  1.16746258E+01
  31   31   31     Zn   30  --   1.35022951E+02  2.88346597E+01  8.19315636E-01  1.16666459E+01
  32   32   32     Cs   55  --   3.65223327E+02  5.32551595E+01  2.03430704E+00  8.81772082E+00
  33   33   33     Cs   55  --   3.72970862E+02  5.31316502E+01  1.82130607E+00  8.76147448E+00
  34   34   34     Cs   55  --   3.76658478E+02  5.35233068E+01  1.96319374E+00  8.79639852E+00
  35   35   35     Cs   55  --   3.80826937E+02  5.33491575E+01  1.93044363E+00  8.78397088E+00
  36   36   36     Cs   55  --   3.46473790E+02  5.31819945E+01  1.99264871E+00  8.81510110E+00
  37   37   37     Cs   55  --   3.59370192E+02  5.48093100E+01  2.05288938E+00  8.83273364E+00
  38   38   38     Au   79  --   2.06788683E+02  7.66362965E+01 -3.04713829E-01  1.88439419E+01
  39   39   39     Au   79  --   2.18516733E+02  8.65873486E+01 -2.88893278E-01  1.88492092E+01
  40   40   40     Au   79  --   1.80547903E+02  7.59331716E+01 -3.32699912E-01  1.88593833E+01
  41   41   41     Au   79  --   1.90716351E+02  7.62611149E+01 -3.35750813E-01  1.88370818E+01
  42   42   42     Tl   81  --   2.71197299E+02  7.81892774E+01  1.09549841E+00  1.46717573E+01
------------------------------------------------------------------------------------------------
  Sum                            8.42154190E+03  1.31799775E+03  6.78623380E-10  3.94000000E+02
```

critic2 took 42.1 s, reading the grids included, with 16 threads (Intel(R) Xeon(R) Processor).

| Element | Valence | Mean N | Hirshfeld charge (e) | Bader charge (e) |
| --- | --- | --- | --- | --- |
| Cs | 9 | 8.801 | +0.199 | +0.878 |
| K | 9 | 8.842 | +0.158 | +0.864 |
| Tl | 15 | 14.672 | +0.328 | +0.765 |
| Zn | 12 | 11.666 | +0.334 | +1.141 |
| Au | 19 | 18.847 | +0.153 | +0.311 |
| Cl | 7 | 7.179 | -0.179 | -0.625 |

The nominal charges are oxidation states that were assumed with the composition, and not calculated, so they need not be this structure's. Against them the mean Bader charges are Cs +0.88 for +1 (88%), K +0.86 for +1 (86%), Tl +0.77 for +1 (77%), Zn +1.14 for +2 (57%), Au +0.31 for +1 (31%) and Cl -0.62 for -1 (62%).

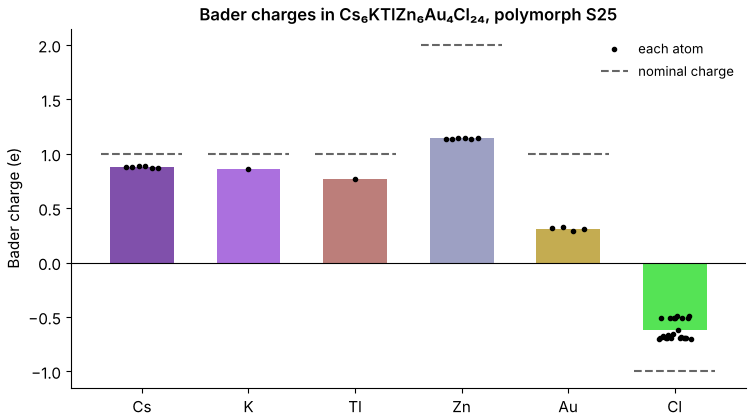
The Bader charge of each atom (dots) and each element's mean (bars), with the assumed nominal charges (dashed).

Neighbours are pairs with no third atom in the sphere that they span, and within 1.2 times either atom's nearest distance, with each distance scaled by the two covalent radii. A contact with under a fifth of the density of the densest one between the same elements is left out, as is one whose line dips twice. Along each pair's straight line the density of all electrons was interpolated, and its least value found. That lies close to the bond critical point of an unbent bond. It is low where closed shells touch, and higher where electrons are shared. Its place divides the distance into two radii.

| Pair | Distance (Å) | In the cell | Least density (e/Å³) | First radius (Å) | Second radius (Å) |
| --- | --- | --- | --- | --- | --- |
| Au2–Cl18 | 2.272 | 1 | 0.736 | 1.14 | 1.14 |
| Au3–Cl22 | 2.272 | 1 | 0.747 | 1.14 | 1.14 |
| Au1–Cl3 | 2.282 | 1 | 0.720 | 1.14 | 1.14 |
| Au1–Cl23 | 2.286 | 1 | 0.715 | 1.14 | 1.14 |
| Au4–Cl9 | 2.291 | 1 | 0.708 | 1.15 | 1.15 |
| Au2–Cl14 | 2.296 | 1 | 0.698 | 1.15 | 1.15 |
| Au4–Cl12 | 2.307 | 1 | 0.680 | 1.15 | 1.15 |
| Au3–Cl13 | 2.325 | 1 | 0.654 | 1.16 | 1.16 |
| Zn3–Cl4 | 2.195 | 1 | 0.589 | 0.99 | 1.21 |
| Zn3–Cl11 | 2.201 | 1 | 0.578 | 0.99 | 1.21 |
| Zn4–Cl17 | 2.205 | 1 | 0.577 | 0.99 | 1.21 |
| Zn4–Cl8 | 2.214 | 1 | 0.566 | 1.00 | 1.22 |
| Zn5–Cl19 | 2.217 | 1 | 0.561 | 1.00 | 1.22 |
| Zn2–Cl5 | 2.227 | 1 | 0.551 | 1.00 | 1.22 |
| Zn2–Cl24 | 2.232 | 1 | 0.543 | 1.00 | 1.23 |
| Zn2–Cl7 | 2.233 | 1 | 0.541 | 1.00 | 1.23 |
| Zn1–Cl1 | 2.238 | 1 | 0.535 | 1.01 | 1.23 |
| Zn1–Cl6 | 2.240 | 1 | 0.533 | 1.01 | 1.23 |
| Zn6–Cl21 | 2.240 | 1 | 0.531 | 1.01 | 1.23 |
| Zn5–Cl2 | 2.247 | 1 | 0.525 | 1.01 | 1.24 |
| Zn1–Cl20 | 2.248 | 1 | 0.523 | 1.01 | 1.24 |
| Zn6–Cl10 | 2.258 | 1 | 0.513 | 1.02 | 1.24 |
| Zn6–Cl16 | 2.259 | 1 | 0.511 | 1.02 | 1.24 |
| Zn5–Cl15 | 2.311 | 1 | 0.456 | 1.04 | 1.27 |
| Zn4–Cl15 | 2.315 | 1 | 0.453 | 1.04 | 1.27 |
| Zn5–Cl13 | 2.322 | 1 | 0.445 | 1.04 | 1.28 |
| Zn3–Cl14 | 2.328 | 1 | 0.441 | 1.05 | 1.28 |
| Zn6–Cl23 | 2.362 | 1 | 0.408 | 1.06 | 1.30 |
| Zn3–Cl9 | 2.394 | 1 | 0.380 | 1.08 | 1.32 |
| Zn4–Cl12 | 2.400 | 1 | 0.373 | 1.08 | 1.32 |
| Zn1–Cl3 | 2.414 | 1 | 0.366 | 1.09 | 1.33 |
| Zn2–Cl18 | 2.423 | 1 | 0.355 | 1.09 | 1.33 |
| Au3–Au4 | 3.085 | 1 | 0.181 | 1.54 | 1.54 |
| Tl–Au3 | 3.168 | 1 | 0.158 | 1.55 | 1.62 |
| Tl–Cl11 | 3.286 | 1 | 0.099 | 1.64 | 1.64 |
| Tl–Cl16 | 3.297 | 1 | 0.098 | 1.65 | 1.65 |
| K–Cl21 | 3.073 | 1 | 0.093 | 1.44 | 1.63 |
| K–Cl10 | 3.120 | 1 | 0.085 | 1.47 | 1.65 |
| K–Cl5 | 3.201 | 1 | 0.072 | 1.50 | 1.70 |
| K–Cl12 | 3.218 | 1 | 0.063 | 1.51 | 1.71 |
| K–Cl6 | 3.231 | 1 | 0.067 | 1.52 | 1.71 |
| K–Cl18 | 3.255 | 1 | 0.058 | 1.53 | 1.73 |
| K–Cl13 | 3.307 | 1 | 0.052 | 1.55 | 1.75 |
| K–Cl3 | 3.327 | 1 | 0.050 | 1.56 | 1.76 |
| Cs5–Cl21 | 3.324 | 1 | 0.095 | 1.70 | 1.63 |
| Cs2–Cl17 | 3.410 | 1 | 0.086 | 1.74 | 1.67 |
| Cs5–Cl4 | 3.421 | 1 | 0.081 | 1.74 | 1.68 |
| Cs1–Cl11 | 3.435 | 1 | 0.077 | 1.75 | 1.68 |
| Cs2–Cl6 | 3.438 | 1 | 0.077 | 1.75 | 1.68 |
| Cs1–Cl24 | 3.439 | 1 | 0.080 | 1.75 | 1.69 |
| Cs6–Cl7 | 3.453 | 1 | 0.076 | 1.76 | 1.69 |
| Cs2–Cl10 | 3.464 | 1 | 0.078 | 1.77 | 1.70 |
| Cs4–Cl7 | 3.473 | 1 | 0.076 | 1.77 | 1.70 |
| Cs1–Cl8 | 3.476 | 1 | 0.075 | 1.77 | 1.70 |
| Cs6–Cl20 | 3.479 | 1 | 0.073 | 1.77 | 1.70 |
| Cs3–Cl1 | 3.480 | 1 | 0.075 | 1.77 | 1.71 |
| Cs3–Cl24 | 3.484 | 1 | 0.073 | 1.78 | 1.71 |
| Cs6–Cl21 | 3.485 | 1 | 0.073 | 1.78 | 1.71 |
| Cs1–Cl10 | 3.491 | 1 | 0.069 | 1.78 | 1.71 |
| Cs4–Cl16 | 3.502 | 1 | 0.068 | 1.79 | 1.72 |
| Cs5–Cl24 | 3.504 | 1 | 0.071 | 1.79 | 1.72 |
| Cs5–Cl2 | 3.521 | 1 | 0.065 | 1.80 | 1.73 |
| Cs6–Cl22 | 3.523 | 1 | 0.067 | 1.80 | 1.73 |
| Cs3–Cl4 | 3.524 | 1 | 0.067 | 1.80 | 1.73 |
| Cs1–Cl1 | 3.527 | 1 | 0.068 | 1.80 | 1.73 |
| Cs2–Cl4 | 3.536 | 1 | 0.067 | 1.80 | 1.73 |
| Cs3–Cl2 | 3.542 | 1 | 0.066 | 1.81 | 1.74 |
| Cs6–Cl16 | 3.550 | 1 | 0.065 | 1.81 | 1.74 |
| Cs5–Cl17 | 3.558 | 1 | 0.064 | 1.81 | 1.74 |
| Cs4–Cl1 | 3.573 | 1 | 0.062 | 1.82 | 1.75 |
| Cs1–Cl3 | 3.579 | 1 | 0.061 | 1.83 | 1.75 |
| Cs6–Cl19 | 3.591 | 1 | 0.058 | 1.83 | 1.76 |
| Cs3–Cl23 | 3.593 | 1 | 0.054 | 1.87 | 1.72 |
| Cs4–Cl19 | 3.594 | 1 | 0.058 | 1.83 | 1.76 |
| Cs3–Cl17 | 3.615 | 1 | 0.053 | 1.84 | 1.77 |
| Cs5–Cl20 | 3.616 | 1 | 0.058 | 1.84 | 1.77 |
| Cs6–Cl9 | 3.620 | 1 | 0.056 | 1.85 | 1.77 |
| Cs4–Cl12 | 3.639 | 1 | 0.048 | 1.89 | 1.75 |
| Cs4–Cl17 | 3.640 | 1 | 0.056 | 1.86 | 1.78 |
| Cs5–Cl5 | 3.640 | 1 | 0.055 | 1.86 | 1.78 |
| Cs6–Cl14 | 3.642 | 1 | 0.055 | 1.86 | 1.78 |
| Cs4–Cl5 | 3.660 | 1 | 0.053 | 1.87 | 1.79 |
| Cs6–Cl8 | 3.671 | 1 | 0.049 | 1.87 | 1.80 |
| Cs2–Cl16 | 3.672 | 1 | 0.052 | 1.87 | 1.80 |
| Cs2–Cl1 | 3.707 | 1 | 0.044 | 1.89 | 1.82 |
| Cs2–Cl2 | 3.720 | 1 | 0.048 | 1.90 | 1.82 |
| Cs4–Cl20 | 3.739 | 1 | 0.045 | 1.91 | 1.83 |
| Cs1–Cl7 | 3.743 | 1 | 0.044 | 1.91 | 1.83 |
| Cs5–Cl8 | 3.756 | 1 | 0.044 | 1.92 | 1.84 |
| Cs3–Cl6 | 3.777 | 1 | 0.042 | 1.93 | 1.85 |
| Cs3–Cl22 | 3.800 | 1 | 0.040 | 1.94 | 1.86 |
| Cs1–Cl9 | 3.886 | 1 | 0.033 | 1.98 | 1.90 |
| Cs4–Cl14 | 3.901 | 1 | 0.029 | 1.99 | 1.91 |
| Cs3–Cl19 | 3.956 | 1 | 0.030 | 2.02 | 1.94 |
| Cs1–Cl13 | 3.988 | 1 | 0.026 | 2.03 | 1.95 |
| Cs2–Cl24 | 4.059 | 1 | 0.023 | 2.07 | 1.99 |
| Cs4–Cl15 | 4.117 | 1 | 0.021 | 2.10 | 2.02 |
| Cs5–Au1 | 3.717 | 1 | 0.060 | 1.86 | 1.86 |
| Cs1–Au4 | 3.839 | 1 | 0.048 | 1.92 | 1.92 |
| Cs6–Au2 | 3.930 | 1 | 0.041 | 1.97 | 1.97 |
| Cs3–Au3 | 4.263 | 1 | 0.024 | 2.09 | 2.17 |
| K–Au4 | 3.611 | 1 | 0.041 | 1.62 | 1.99 |
| Cs2–Zn6 | 4.081 | 1 | 0.031 | 2.08 | 2.00 |
| Cs5–Zn4 | 4.169 | 1 | 0.028 | 2.08 | 2.08 |
| Cs2–Zn5 | 4.172 | 1 | 0.022 | 2.13 | 2.04 |
| Cs4–Zn4 | 4.212 | 1 | 0.025 | 2.11 | 2.11 |
| Cs4–Tl | 4.533 | 1 | 0.013 | 2.27 | 2.27 |
| Cs5–Tl | 4.555 | 1 | 0.013 | 2.28 | 2.28 |

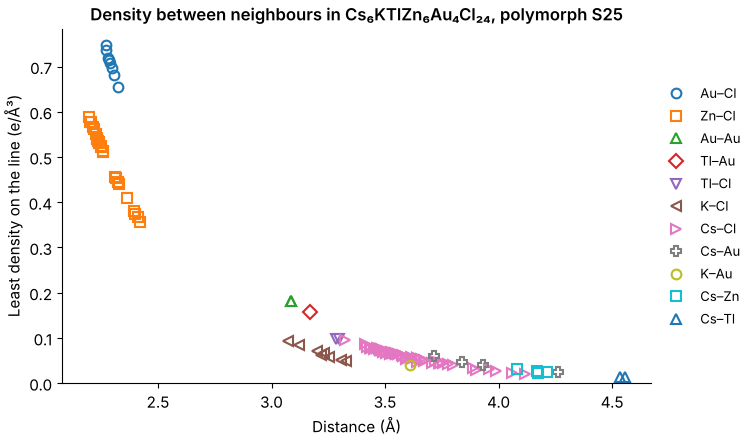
The least electron density on the straight line between each pair of neighbours, against their distance.

This is the density in e/Å³ along the densest contact of each pair of elements, against the share of the way from the first atom to the second.

| Share | Au–Cl, 2.27 Å | Zn–Cl, 2.19 Å | Au–Au, 3.08 Å | Tl–Au, 3.17 Å | Tl–Cl, 3.29 Å | K–Cl, 3.07 Å | Cs–Cl, 3.32 Å | Cs–Au, 3.72 Å | K–Au, 3.61 Å | Cs–Zn, 4.08 Å | Cs–Tl, 4.53 Å |
| --- | --- | --- | --- | --- | --- | --- | --- | --- | --- | --- | --- |
| 0.15 | 46.2 | 34 | 15.6 | 15.7 | 14.1 | 4.18 | 11.2 | 6.51 | 3.43 | 4.19 | 2.71 |
| 0.20 | 16.6 | 13.5 | 6.42 | 6.01 | 5.19 | 2.68 | 2.94 | 1.98 | 1.72 | 1.5 | 1.11 |
| 0.25 | 8.23 | 5.07 | 2.67 | 2.28 | 1.92 | 1.38 | 1.42 | 1.03 | 0.714 | 0.755 | 0.502 |
| 0.30 | 4.06 | 2.07 | 1.19 | 0.957 | 0.79 | 0.637 | 0.816 | 0.542 | 0.278 | 0.354 | 0.206 |
| 0.35 | 2.07 | 1.02 | 0.58 | 0.46 | 0.367 | 0.289 | 0.448 | 0.269 | 0.112 | 0.158 | 0.0809 |
| 0.40 | 1.19 | 0.668 | 0.322 | 0.256 | 0.191 | 0.143 | 0.24 | 0.133 | 0.0538 | 0.0717 | 0.0332 |
| 0.45 | 0.837 | 0.589 | 0.214 | 0.175 | 0.118 | 0.096 | 0.136 | 0.0748 | 0.0405 | 0.0392 | 0.017 |
| 0.50 | 0.747 | 0.639 | 0.181 | 0.16 | 0.0985 | 0.102 | 0.0971 | 0.0596 | 0.0488 | 0.0308 | 0.0135 |
| 0.55 | 0.806 | 0.783 | 0.209 | 0.196 | 0.118 | 0.15 | 0.106 | 0.0743 | 0.0768 | 0.0345 | 0.0174 |
| 0.60 | 0.975 | 1.01 | 0.312 | 0.299 | 0.184 | 0.25 | 0.163 | 0.125 | 0.137 | 0.0472 | 0.0309 |
| 0.65 | 1.24 | 1.32 | 0.566 | 0.533 | 0.322 | 0.434 | 0.29 | 0.239 | 0.262 | 0.0722 | 0.0662 |
| 0.70 | 1.57 | 1.68 | 1.17 | 1.07 | 0.584 | 0.75 | 0.538 | 0.504 | 0.556 | 0.122 | 0.155 |
| 0.75 | 1.91 | 2.03 | 2.68 | 2.4 | 1.03 | 1.24 | 0.964 | 1.19 | 1.33 | 0.253 | 0.402 |
| 0.80 | 2.65 | 2.95 | 6.48 | 5.83 | 1.64 | 1.82 | 1.57 | 3.14 | 3.55 | 0.701 | 1.2 |
| 0.85 | 8.3 | 9.8 | 15.7 | 14.4 | 2.32 | 2.63 | 2.23 | 8.97 | 9.99 | 2.99 | 4.5 |

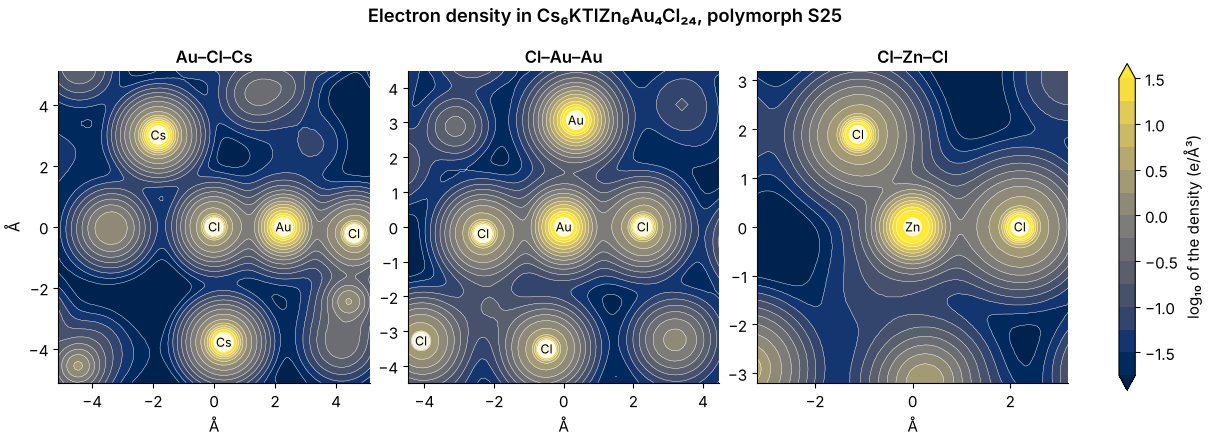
The density of all electrons in planes through Au–Cl–Cs, Cl–Au–Au and Cl–Zn–Cl, with contours a quarter of a decade apart. Atoms within 0.35 Å of a plane are labelled.

The electron localisation function, ELF, is near 1 where electrons pair, 0.5 in a uniform gas, and near 0 between closed shells. It was found from the smooth valence orbitals on a grid of 64×80×80 points, so it is only qualitative near a nucleus, and means nothing inside the cores. These are its values along the same lines.

| Share | Au–Cl | Zn–Cl | Au–Au | Tl–Au | Tl–Cl | K–Cl | Cs–Cl | Cs–Au | K–Au | Cs–Zn | Cs–Tl |
| --- | --- | --- | --- | --- | --- | --- | --- | --- | --- | --- | --- |
| 0.25 | 0.57 | 0.07 | 0.53 | 0.27 | 0.29 | 0.86 | 0.90 | 0.91 | 0.82 | 0.90 | 0.87 |
| 0.30 | 0.48 | 0.14 | 0.44 | 0.39 | 0.39 | 0.78 | 0.89 | 0.87 | 0.63 | 0.82 | 0.76 |
| 0.35 | 0.35 | 0.19 | 0.36 | 0.36 | 0.35 | 0.48 | 0.82 | 0.75 | 0.21 | 0.59 | 0.45 |
| 0.40 | 0.24 | 0.20 | 0.28 | 0.25 | 0.23 | 0.11 | 0.59 | 0.40 | 0.03 | 0.17 | 0.08 |
| 0.45 | 0.23 | 0.29 | 0.18 | 0.15 | 0.10 | 0.03 | 0.19 | 0.08 | 0.02 | 0.03 | 0.01 |
| 0.50 | 0.34 | 0.50 | 0.12 | 0.14 | 0.07 | 0.08 | 0.05 | 0.04 | 0.05 | 0.02 | 0.01 |
| 0.55 | 0.57 | 0.73 | 0.16 | 0.22 | 0.17 | 0.37 | 0.09 | 0.10 | 0.16 | 0.03 | 0.02 |
| 0.60 | 0.75 | 0.83 | 0.24 | 0.33 | 0.50 | 0.72 | 0.36 | 0.26 | 0.26 | 0.05 | 0.09 |
| 0.65 | 0.81 | 0.85 | 0.34 | 0.39 | 0.76 | 0.84 | 0.70 | 0.37 | 0.32 | 0.08 | 0.27 |
| 0.70 | 0.81 | 0.83 | 0.44 | 0.45 | 0.86 | 0.88 | 0.83 | 0.42 | 0.38 | 0.11 | 0.37 |
| 0.75 | 0.75 | 0.77 | 0.54 | 0.52 | 0.89 | 0.89 | 0.87 | 0.47 | 0.47 | 0.14 | 0.41 |

| Pair | Mean ELF where the density is least |
| --- | --- |
| Au–Cl | 0.32 |
| Zn–Cl | 0.25 |
| Au–Au | 0.12 |
| Tl–Au | 0.13 |
| Tl–Cl | 0.07 |
| K–Cl | 0.03 |
| Cs–Cl | 0.03 |
| Cs–Au | 0.03 |
| K–Au | 0.02 |
| Cs–Zn | 0.01 |
| Cs–Tl | 0.01 |

Its maxima above 0.6 that lie over 0.45 Å from every nucleus mark bonding pairs, lone pairs, or the closed outer shell of an anion or a cation. One this close to a heavy atom can lie inside its core. In a void with almost no density the function is unreliable. Those over 0.5 Å beyond the nearest atom's covalent radius aren't listed. This is the highest beside each site.

| Nearest site | ELF | Fractional position | Distance (Å) | Next nearest | Its distance (Å) |
| --- | --- | --- | --- | --- | --- |
| Cl13 | 0.92 | 0.422 0.450 0.250 | 0.81 | Zn5 | 2.70 |
| Cl14 | 0.92 | 0.891 0.475 0.850 | 0.81 | Au2 | 2.74 |
| Cl9 | 0.92 | 0.969 0.300 0.488 | 0.78 | Au4 | 2.66 |
| Cl3 | 0.91 | 0.766 0.225 0.025 | 0.79 | K | 2.63 |
| Cl23 | 0.91 | 0.938 0.038 0.688 | 0.79 | Au1 | 2.70 |
| Cl18 | 0.91 | 0.219 0.212 0.800 | 0.77 | Au2 | 2.64 |
| Cl12 | 0.91 | 0.844 0.450 0.150 | 0.75 | Au4 | 2.61 |
| Cs1 | 0.91 | 0.234 0.262 0.325 | 0.88 | Cl10 | 2.92 |
| Cs5 | 0.91 | 0.438 0.000 0.575 | 0.89 | Cl4 | 2.89 |
| Cs4 | 0.91 | 0.703 0.600 0.988 | 0.87 | Cl5 | 3.04 |
| Cs2 | 0.91 | 0.234 0.950 0.200 | 0.88 | Cl1 | 2.90 |
| Cs3 | 0.91 | 0.906 0.050 0.412 | 0.88 | Cl1 | 3.07 |
| Cs6 | 0.91 | 0.281 0.700 0.738 | 0.89 | Cl20 | 2.88 |
| Cl15 | 0.91 | 0.125 0.500 0.100 | 0.80 | Zn5 | 2.65 |
| Cl22 | 0.91 | 0.984 0.825 0.562 | 0.80 | Au3 | 2.63 |
| Cl8 | 0.90 | 0.234 0.612 0.525 | 0.79 | Zn4 | 2.65 |
| Cl2 | 0.90 | 0.609 0.862 0.425 | 0.78 | Zn5 | 2.59 |
| Cl4 | 0.90 | 0.750 0.112 0.550 | 0.79 | Zn3 | 2.60 |
| Cl5 | 0.90 | 0.672 0.300 0.825 | 0.79 | Zn2 | 2.67 |
| Cl17 | 0.90 | 0.078 0.850 0.388 | 0.80 | Zn4 | 2.61 |
| Cl16 | 0.90 | 0.047 0.762 0.862 | 0.81 | Zn6 | 2.56 |
| Cl11 | 0.90 | 0.562 0.375 0.412 | 0.79 | Zn3 | 2.61 |
| Cl20 | 0.90 | 0.531 0.812 0.850 | 0.77 | Zn1 | 2.66 |
| Cl10 | 0.90 | 0.328 0.200 0.100 | 0.80 | K | 2.37 |
| Cl7 | 0.90 | 0.391 0.538 0.738 | 0.76 | Zn2 | 2.62 |
| Cl6 | 0.90 | 0.703 0.112 0.262 | 0.79 | Zn1 | 2.64 |
| Cl19 | 0.90 | 0.469 0.662 0.025 | 0.80 | Zn5 | 2.58 |
| Cl1 | 0.90 | 0.969 0.012 0.250 | 0.79 | Zn1 | 2.55 |
| Cl24 | 0.90 | 0.188 0.112 0.512 | 0.82 | Zn2 | 2.63 |
| Cl21 | 0.90 | 0.391 0.050 0.900 | 0.80 | K | 2.32 |
| K | 0.88 | 0.562 0.225 0.025 | 0.66 | Cl3 | 2.79 |
| Au3 | 0.64 | 0.781 0.612 0.400 | 0.51 | Cl22 | 2.02 |
| Au2 | 0.64 | 0.078 0.400 0.800 | 0.50 | Cl14 | 1.97 |
| Au4 | 0.64 | 0.891 0.425 0.325 | 0.48 | Cl12 | 1.97 |
| Au1 | 0.64 | 0.922 0.138 0.938 | 0.52 | Cl3 | 2.00 |

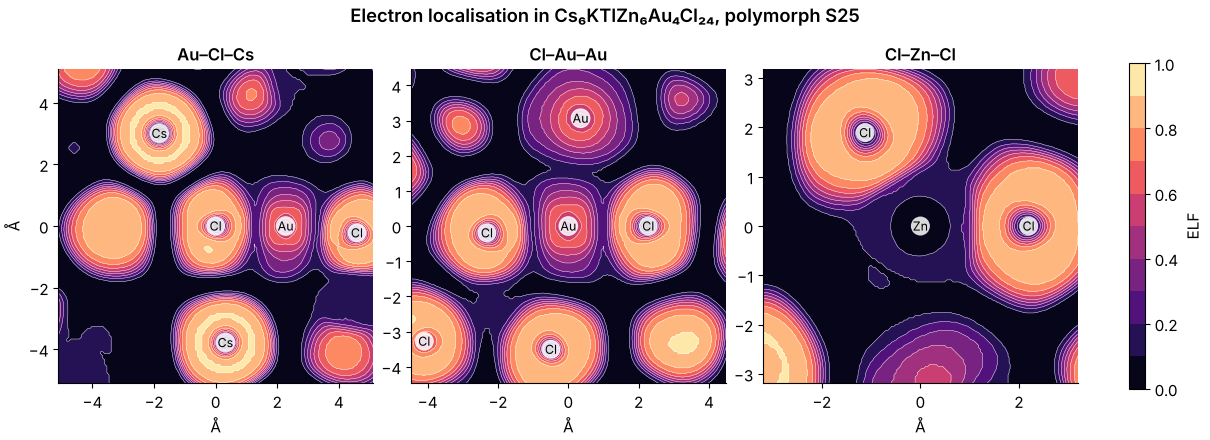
The electron localisation function of the valence electrons in planes through Au–Cl–Cs, Cl–Au–Au and Cl–Zn–Cl. Atoms within 0.35 Å of a plane are labelled, and values inside their cores mean nothing. Any specks or ragged edges where the density is low are numerical noise.

VASP averages an electron's electrostatic energy in the smooth density over a small sphere round each nucleus. Between atoms of one element, a lower energy tends to bind the core electrons more tightly. It isn't a core level, which also feels exchange and correlation, and the true shape of the atom's own shells inside its sphere. So calculated core levels can split by more or less. These are VASP's values in eV, with the atoms in order of atomic number.

```
 average (electrostatic) potential at core
       1-151.1226       2-151.4915       3-152.4150       4-151.3277       5-151.0625
       6-151.1778       7-151.2685       8-151.6243       9-152.5731      10-151.2411
      11-151.4403      12-152.6140      13-152.5685      14-152.5098      15-152.1673
      16-151.4444      17-151.4173      18-152.3160      19-151.4389      20-151.3524
      21-151.1956      22-151.6181      23-152.5358      24-151.1960      25 -83.8798
      26 -71.5794      27 -71.4986      28 -71.8397      29 -71.9704      30 -71.9183
      31 -71.6715      32 -75.7925      33 -75.8650      34 -75.7233      35 -75.9306
      36 -75.6552      37 -75.5908      38 -96.9854      39 -97.0437      40 -97.1417
      41 -97.2325      42 -56.7725
```

| Site | Energy at the core (eV) | Below the element's mean (eV) | Madelung potential of the Bader charges (V) | Of the nominal charges (V) |
| --- | --- | --- | --- | --- |
| Cs1 | -75.793 | +0.03 | -6.01 | -7.24 |
| Cs2 | -75.865 | +0.11 | -5.80 | -7.27 |
| Cs3 | -75.723 | -0.04 | -6.15 | -7.84 |
| Cs4 | -75.931 | +0.17 | -5.99 | -7.66 |
| Cs5 | -75.655 | -0.10 | -6.13 | -7.69 |
| Cs6 | -75.591 | -0.17 | -6.03 | -7.55 |
| K | -83.880 | 0.00 | -6.70 | -8.52 |
| Tl | -56.773 | 0.00 | -5.52 | -7.22 |
| Zn1 | -71.579 | -0.17 | -10.38 | -17.05 |
| Zn2 | -71.499 | -0.25 | -10.52 | -17.70 |
| Zn3 | -71.840 | +0.09 | -10.13 | -16.75 |
| Zn4 | -71.970 | +0.22 | -9.89 | -16.55 |
| Zn5 | -71.918 | +0.17 | -9.65 | -15.76 |
| Zn6 | -71.671 | -0.07 | -10.47 | -17.38 |
| Au1 | -96.985 | -0.12 | -3.38 | -7.87 |
| Au2 | -97.044 | -0.06 | -3.47 | -8.18 |
| Au3 | -97.142 | +0.04 | -2.67 | -7.10 |
| Au4 | -97.233 | +0.13 | -2.79 | -7.11 |
| Cl1 | -151.123 | -0.59 | +5.83 | +8.44 |
| Cl2 | -151.492 | -0.22 | +6.58 | +10.04 |
| Cl3 | -152.415 | +0.70 | +4.41 | +9.39 |
| Cl4 | -151.328 | -0.39 | +5.84 | +8.96 |
| Cl5 | -151.062 | -0.65 | +5.45 | +7.95 |
| Cl6 | -151.178 | -0.54 | +6.13 | +9.12 |
| Cl7 | -151.268 | -0.44 | +5.88 | +8.63 |
| Cl8 | -151.624 | -0.09 | +6.12 | +9.57 |
| Cl9 | -152.573 | +0.86 | +4.96 | +10.38 |
| Cl10 | -151.241 | -0.47 | +5.87 | +8.90 |
| Cl11 | -151.440 | -0.27 | +5.87 | +9.70 |
| Cl12 | -152.614 | +0.90 | +4.72 | +9.76 |
| Cl13 | -152.569 | +0.86 | +4.71 | +10.08 |
| Cl14 | -152.510 | +0.80 | +4.25 | +9.18 |
| Cl15 | -152.167 | +0.45 | +6.27 | +10.84 |
| Cl16 | -151.444 | -0.27 | +6.26 | +8.93 |
| Cl17 | -151.417 | -0.30 | +5.98 | +8.50 |
| Cl18 | -152.316 | +0.60 | +4.34 | +9.17 |
| Cl19 | -151.439 | -0.27 | +6.41 | +9.75 |
| Cl20 | -151.352 | -0.36 | +5.94 | +8.95 |
| Cl21 | -151.196 | -0.52 | +6.01 | +8.36 |
| Cl22 | -151.618 | -0.10 | +3.59 | +7.60 |
| Cl23 | -152.536 | +0.82 | +4.30 | +9.18 |
| Cl24 | -151.196 | -0.52 | +5.75 | +8.10 |

The Madelung potentials are Ewald sums over point charges at the other nuclei. A higher one binds electrons more tightly, but it leaves out the atom's own charge and the shapes of its neighbours, so it need not follow small shifts. Their energy, E = ½ Σ qV, is -2.37 eV per atom with the Bader charges and -6.11 with the nominal ones.

## Thermal expansion and heat capacity of polymorph S25

The phonons here are calculated in the learned interatomic potential that was used for the structure search.

A harmonic crystal doesn't expand. A real one does because its frequencies change with strain, so that straining it can lower the phonons' free energy at the cost of some elastic energy. Two routes are taken. The first expands to first order about the static structure, which gives every direction. The second finds the least of the free energy over several volumes, which also gives the bulk modulus against temperature, but it keeps the static shape of the cell at each volume. Neither includes the change of frequency that the phonons' own amplitudes bring.

### Polymorph S25

The structure (P1, 42 atoms) was taken from DFT and relaxed again in the learned potential, since phonons need a structure at rest in the forces that are used. Its volume went from 29.713 to 29.761 Å³ per atom, a change of 0.2%, and the furthest that an atom moved within the cell was 0.058 Å. The conventional cell is then a = 10.178, b = 12.368 and c = 12.474 Å, with α = 107.6°, β = 112.8° and γ = 104.9°.

The force constants come from moving each of the 42 atoms of the primitive cell by ±0.02 Å along three axes, in a supercell of 210 atoms whose shortest repeat is 19.3 Å. On a mesh of 8×6×6 wave vectors, which avoids Γ, the frequencies reach 10.83 THz and average 3.97 THz. As interpolated, the lowest is imaginary, at 0.12i THz, and the 0.06% of the modes that are imaginary or under 0.1 THz are left out of every sum.

The softest interpolated modes were calculated again in supercells that hold their wave vectors, which are given in the conventional cell's reciprocal axes.

| q | Atoms in the supercell | Lowest mode as interpolated (THz) | Calculated directly (THz) |
| --- | --- | --- | --- |
| (1/2, 0, 1/2) | 84 | 0.17i | 0.31 |

The mesh's modes are spread as follows, per atom of the crystal. Each mode is divided among the elements by their shares of its kinetic energy.

| Frequency (THz) | All | Cl | K | Zn | Cs | Au | Tl |
| --- | --- | --- | --- | --- | --- | --- | --- |
| 0.00 to 0.36 | 0.0364 | 0.0113 | 0.0002 | 0.0031 | 0.0119 | 0.0081 | 0.0017 |
| 0.36 to 0.72 | 0.1495 | 0.0419 | 0.0008 | 0.0114 | 0.0413 | 0.0404 | 0.0137 |
| 0.72 to 1.08 | 0.2312 | 0.0500 | 0.0012 | 0.0168 | 0.0657 | 0.0641 | 0.0333 |
| 1.08 to 1.44 | 0.2692 | 0.0609 | 0.0019 | 0.0222 | 0.1137 | 0.0577 | 0.0128 |
| 1.44 to 1.81 | 0.2189 | 0.0652 | 0.0030 | 0.0256 | 0.0869 | 0.0335 | 0.0047 |
| 1.81 to 2.17 | 0.1951 | 0.0866 | 0.0053 | 0.0395 | 0.0381 | 0.0222 | 0.0035 |
| 2.17 to 2.53 | 0.2052 | 0.1184 | 0.0058 | 0.0413 | 0.0255 | 0.0133 | 0.0008 |
| 2.53 to 2.89 | 0.2009 | 0.1314 | 0.0093 | 0.0311 | 0.0209 | 0.0080 | 0.0003 |
| 2.89 to 3.25 | 0.1815 | 0.1338 | 0.0067 | 0.0225 | 0.0112 | 0.0072 | 0.0002 |
| 3.25 to 3.61 | 0.1771 | 0.1334 | 0.0114 | 0.0224 | 0.0053 | 0.0044 | 0.0002 |
| 3.61 to 3.97 | 0.1675 | 0.1284 | 0.0086 | 0.0249 | 0.0036 | 0.0018 | 0.0001 |
| 3.97 to 4.33 | 0.1334 | 0.1077 | 0.0047 | 0.0169 | 0.0032 | 0.0007 | 0.0001 |
| 4.33 to 4.69 | 0.0476 | 0.0361 | 0.0052 | 0.0056 | 0.0006 | 0.0001 | 0.0000 |
| 4.69 to 5.05 | 0.0238 | 0.0156 | 0.0071 | 0.0010 | 0.0001 | 0.0001 | 0.0000 |
| 5.78 to 6.14 | 0.0238 | 0.0189 | 0.0000 | 0.0046 | 0.0000 | 0.0003 | 0.0000 |
| 6.14 to 6.50 | 0.0714 | 0.0553 | 0.0001 | 0.0154 | 0.0001 | 0.0005 | 0.0000 |
| 6.86 to 7.22 | 0.0238 | 0.0178 | 0.0000 | 0.0059 | 0.0000 | 0.0001 | 0.0000 |
| 7.22 to 7.58 | 0.0265 | 0.0197 | 0.0000 | 0.0066 | 0.0000 | 0.0001 | 0.0000 |
| 7.58 to 7.94 | 0.0450 | 0.0358 | 0.0000 | 0.0090 | 0.0000 | 0.0001 | 0.0000 |
| 8.30 to 8.67 | 0.0714 | 0.0620 | 0.0000 | 0.0092 | 0.0000 | 0.0002 | 0.0000 |
| 8.67 to 9.03 | 0.0476 | 0.0383 | 0.0000 | 0.0091 | 0.0000 | 0.0002 | 0.0000 |
| 9.03 to 9.39 | 0.0913 | 0.0724 | 0.0000 | 0.0177 | 0.0000 | 0.0012 | 0.0000 |
| 9.39 to 9.75 | 0.1324 | 0.1020 | 0.0000 | 0.0289 | 0.0000 | 0.0014 | 0.0000 |
| 9.75 to 10.11 | 0.0858 | 0.0663 | 0.0000 | 0.0186 | 0.0000 | 0.0008 | 0.0000 |
| 10.11 to 10.47 | 0.0238 | 0.0181 | 0.0000 | 0.0013 | 0.0000 | 0.0044 | 0.0000 |
| 10.47 to 10.83 | 0.1190 | 0.0866 | 0.0000 | 0.0178 | 0.0000 | 0.0146 | 0.0000 |

#### Heat capacity and entropy

With x = hν/kT, a mode adds k·x²eˣ/(eˣ − 1)² to the heat capacity, k[x/(eˣ − 1) − ln(1 − e⁻ˣ)] to the entropy, and hν/2 + kT ln(1 − e⁻ˣ) to the free energy. These are averaged over the mesh, and given per atom. The mean square frequency is 25.66 THz², which corresponds to a Debye temperature of (h/k)·√(5⟨ν²⟩/3) = 314 K.

| T (K) | Free energy (meV) | Energy (meV) | Entropy (k) | Cv (k) | Cv (J/(g K)) |
| --- | --- | --- | --- | --- | --- |
| 0 | 24.62 | 24.62 | 0.0000 | 0.0000 | 0.0000 |
| 30 | 23.97 | 25.72 | 0.6785 | 0.9820 | 0.1116 |
| 40 | 23.24 | 26.70 | 1.0043 | 1.2854 | 0.1461 |
| 50 | 22.24 | 27.92 | 1.3176 | 1.5219 | 0.1730 |
| 75 | 18.62 | 31.67 | 2.0181 | 1.9278 | 0.2192 |
| 100 | 13.62 | 36.13 | 2.6117 | 2.1957 | 0.2496 |
| 125 | 7.43 | 41.07 | 3.1232 | 2.3855 | 0.2712 |
| 150 | 0.21 | 46.37 | 3.5709 | 2.5219 | 0.2867 |
| 200 | −16.86 | 57.64 | 4.3225 | 2.6938 | 0.3062 |
| 250 | −36.84 | 69.47 | 4.9349 | 2.7903 | 0.3172 |
| 300 | −59.24 | 81.63 | 5.4492 | 2.8484 | 0.3238 |
| 350 | −83.69 | 93.99 | 5.8912 | 2.8856 | 0.3280 |
| 400 | −109.93 | 106.48 | 6.2783 | 2.9107 | 0.3309 |
| 450 | −137.73 | 119.06 | 6.6222 | 2.9283 | 0.3329 |
| 500 | −166.94 | 131.71 | 6.9314 | 2.9412 | 0.3344 |
| 600 | −229.06 | 157.13 | 7.4693 | 2.9582 | 0.3363 |
| 700 | −295.44 | 182.67 | 7.9262 | 2.9687 | 0.3375 |
| 800 | −365.49 | 208.29 | 8.3231 | 2.9756 | 0.3383 |
| 900 | −438.76 | 233.95 | 8.6738 | 2.9803 | 0.3388 |
| 1000 | −514.88 | 259.65 | 8.9880 | 2.9837 | 0.3392 |

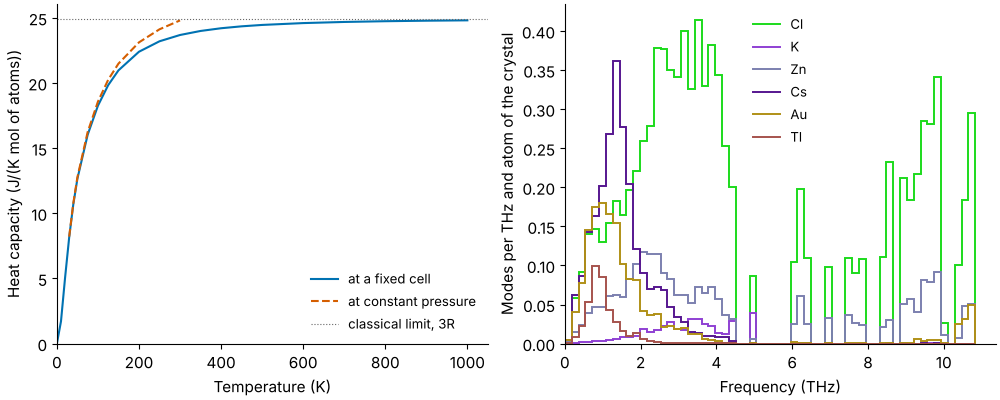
The lattice's heat capacity in S25 (left), and the density of the phonons from which it comes, divided among the elements by their shares of each mode's kinetic energy (right). The curve at constant pressure ends before the strain from warming passes 1.7% in the mean or 3% in one direction.

#### Stiffness

The cell was strained by ±0.6% in each of the six Voigt directions, with shears as engineering strains, and its atoms were relaxed each time. x, y and z are the Cartesian axes in which the conventional cell's unit vectors are a = (1.000, 0.000, 0.000), b = (−0.257, 0.966, 0.000), c = (−0.387, −0.415, 0.824). Stresses are in GPa, and positive in tension.

| Strain | xx | yy | zz | yz | xz | xy | Energy (meV/atom) | Largest shift (Å) |
| --- | --- | --- | --- | --- | --- | --- | --- | --- |
| +xx | 0.117 | 0.064 | 0.059 | −0.004 | −0.006 | 0.004 | 0.068 | 0.035 |
| −xx | −0.127 | −0.066 | −0.064 | 0.004 | 0.007 | −0.004 | 0.070 | 0.028 |
| +yy | 0.063 | 0.116 | 0.067 | 0.006 | 0.002 | −0.011 | 0.067 | 0.053 |
| −yy | −0.068 | −0.120 | −0.070 | −0.007 | −0.003 | 0.012 | 0.067 | 0.064 |
| +zz | 0.059 | 0.067 | 0.120 | −0.005 | 0.007 | −0.003 | 0.070 | 0.050 |
| −zz | −0.064 | −0.070 | −0.128 | 0.004 | −0.008 | 0.003 | 0.073 | 0.042 |
| +yz | −0.005 | 0.006 | −0.004 | 0.037 | 0.000 | 0.003 | 0.023 | 0.028 |
| −yz | 0.004 | −0.007 | 0.004 | −0.037 | 0.000 | −0.003 | 0.021 | 0.027 |
| +xz | −0.008 | 0.001 | 0.007 | 0.000 | 0.038 | −0.001 | 0.023 | 0.012 |
| −xz | 0.006 | −0.002 | −0.008 | 0.000 | −0.037 | 0.002 | 0.023 | 0.012 |
| +xy | 0.003 | −0.013 | −0.003 | 0.003 | −0.002 | 0.035 | 0.022 | 0.017 |
| −xy | −0.005 | 0.011 | 0.002 | −0.003 | 0.002 | −0.036 | 0.022 | 0.017 |

Each column of the stiffness is the difference between two such stresses over 0.012. So C₁₁ = (0.117 − (−0.127))/0.012 = 20.3 GPa. Making the matrix symmetric and giving it the relaxed structure's symmetry changes no entry by more than 0.1 GPa.

| C (GPa) | xx | yy | zz | yz | xz | xy |
| --- | --- | --- | --- | --- | --- | --- |
| xx | 20.3 | 10.9 | 10.3 | −0.7 | −1.1 | 0.7 |
| yy | 10.9 | 19.7 | 11.4 | 1.1 | 0.3 | −2.0 |
| zz | 10.3 | 11.4 | 20.7 | −0.7 | 1.2 | −0.5 |
| yz | −0.7 | 1.1 | −0.7 | 6.2 | 0.0 | 0.5 |
| xz | −1.1 | 0.3 | 1.2 | 0.0 | 6.2 | −0.3 |
| xy | 0.7 | −2.0 | −0.5 | 0.5 | −0.3 | 6.0 |

Its least eigenvalue is 4.3 GPa, so it resists every strain. Its inverse is the compliance S, and one over the sum of S's upper left nine entries is the static bulk modulus under even pressure, 13.9 GPa.

#### Grüneisen parameters

The force constants were calculated again in each of the twelve strained cells. A mode with eigenvector e and angular frequency ω then has γᵢ = −⟨e|∂D/∂εᵢ|e⟩/(2ω²) = −∂ln ω/∂εᵢ, where D is the dynamical matrix, and its volume parameter is the mean of γ along x, y and z. The optical modes at Γ are these. Modes within 0.005 THz share their mean. No separate long-range electric term is added to the phonons, so the splitting of longitudinal from transverse optical modes is missing at Γ and rough near it.

| Mode | THz | Mostly | γ xx | γ yy | γ zz | γ volume |
| --- | --- | --- | --- | --- | --- | --- |
| 4 | 0.37 | Cs 50% | 10.64 | −10.18 | 9.58 | 3.35 |
| 5 | 0.44 | Cl 40% | 4.36 | −23.78 | −9.74 | −9.72 |
| 6 | 0.56 | Cs 47% | 0.90 | −0.68 | −4.00 | −1.26 |
| 7 | 0.62 | Au 36% | −0.59 | 5.83 | 0.07 | 1.77 |
| 8 | 0.67 | Au 35% | 2.54 | 0.16 | 1.31 | 1.33 |
| 9 | 0.74 | Au 33% | 1.42 | 4.05 | 0.96 | 2.14 |
| 10 | 0.75 | Tl 34% | 4.03 | 4.85 | 2.03 | 3.64 |
| 11 | 0.85 | Au 41% | 1.60 | 1.93 | 0.70 | 1.41 |
| 12 | 0.86 | Tl 33% | 5.48 | −0.07 | 1.67 | 2.36 |
| 13 | 0.95 | Tl 39% | 1.95 | 1.41 | 0.35 | 1.24 |
| 14 | 0.98 | Cs 41% | 1.24 | 2.20 | 0.76 | 1.40 |
| 15 | 1.00 | Cs 31% | 1.70 | 1.53 | 1.99 | 1.74 |
| 16 | 1.05 | Au 37% | 1.32 | 2.59 | 1.04 | 1.65 |
| 17 | 1.08 | Au 47% | 0.93 | 0.76 | 0.66 | 0.79 |
| 18 | 1.12 | Cs 35% | 1.91 | 0.91 | 2.21 | 1.68 |
| 19 | 1.14 | Cs 36% | 2.00 | 1.22 | 2.68 | 1.97 |
| 20 | 1.18 | Cs 53% | 3.13 | 0.77 | 1.83 | 1.91 |
| 21 | 1.21 | Cs 45% | 1.94 | 1.52 | 1.57 | 1.68 |
| 22 | 1.24 | Cs 42% | 2.44 | 1.67 | 1.85 | 1.99 |
| 23 | 1.26 | Cs 38% | 1.39 | 1.23 | 2.11 | 1.58 |
| 24 | 1.27 | Cs 53% | 2.07 | 2.25 | 2.44 | 2.25 |
| 25 | 1.29 | Cs 35% | 1.68 | 1.76 | 1.78 | 1.74 |
| 26 | 1.33 | Cs 39% | 2.13 | 1.76 | 2.36 | 2.09 |
| 27 | 1.35 | Cs 55% | 1.90 | 1.30 | 1.90 | 1.70 |
| 28 | 1.41 | Cs 50% | 1.82 | 0.99 | 3.04 | 1.95 |
| 29 | 1.47 | Cs 53% | 3.28 | 2.39 | 2.31 | 2.66 |
| 30 | 1.50 | Cs 53% | 1.72 | 1.50 | 1.27 | 1.50 |
| 31 | 1.52 | Cs 58% | 1.73 | 1.48 | 2.17 | 1.79 |
| 32 | 1.57 | Cs 42% | 1.80 | 1.06 | 2.36 | 1.74 |
| 33 | 1.60 | Cl 37% | 2.69 | 1.95 | 2.02 | 2.22 |
| 34 | 1.62 | Cs 36% | 2.26 | 1.61 | 1.06 | 1.65 |
| 35 | 1.68 | Cs 44% | 1.65 | 1.42 | 1.73 | 1.60 |
| 36 | 1.70 | Cl 39% | 2.54 | 2.68 | 2.99 | 2.74 |
| 37 | 1.76 | Cl 54% | 1.85 | 2.44 | 1.90 | 2.06 |
| 38 | 1.78 | Cl 34% | 1.42 | 2.11 | 1.55 | 1.70 |
| 39 | 1.81 | Cl 37% | 2.79 | 1.41 | 2.08 | 2.09 |
| 40 | 1.85 | Cl 32% | 1.36 | 1.16 | 1.42 | 1.31 |
| 41 | 1.89 | Cs 33% | 1.77 | 1.73 | 2.30 | 1.93 |
| 42 | 1.94 | Cl 45% | 1.65 | 2.02 | 1.36 | 1.67 |
| 43 | 2.00 | Cl 48% | 1.83 | 1.39 | 1.92 | 1.72 |
| 44 | 2.02 | Cl 57% | 0.90 | 2.86 | 1.63 | 1.80 |
| 45 | 2.07 | Cl 47% | 1.60 | 1.66 | 1.75 | 1.67 |
| 46 | 2.10 | Cl 50% | 1.63 | 1.98 | 2.23 | 1.95 |
| 47 | 2.17 | Cl 51% | 1.66 | 0.77 | 1.47 | 1.30 |
| 48 | 2.23 | Cl 46% | 1.71 | 1.56 | 1.21 | 1.49 |
| 49 | 2.24 | Cl 50% | 1.68 | 1.41 | 1.44 | 1.51 |
| 50 | 2.29 | Cl 57% | 1.83 | 1.79 | 1.70 | 1.78 |
| 51 | 2.36 | Cl 65% | 1.21 | 2.05 | 1.53 | 1.60 |
| 52 | 2.40 | Cl 55% | 1.33 | 1.31 | 1.61 | 1.41 |
| 53 | 2.41 | Cl 64% | 0.95 | 1.26 | 0.64 | 0.95 |
| 54 | 2.48 | Cl 59% | 0.87 | 1.64 | 1.29 | 1.27 |
| 55 | 2.55 | Cl 55% | 0.92 | 1.26 | 1.18 | 1.12 |
| 56 | 2.57 | Cl 60% | 1.37 | 1.60 | 1.17 | 1.38 |
| 57 | 2.60 | Cl 75% | 2.09 | 1.50 | 1.28 | 1.63 |
| 58 | 2.63 | Cl 74% | 2.07 | 1.39 | 1.44 | 1.63 |
| 59 | 2.69 | Cl 56% | 1.87 | 1.78 | 1.73 | 1.79 |
| 60 | 2.75 | Cl 68% | 0.68 | 1.39 | 0.95 | 1.01 |
| 61 | 2.78 | Cl 67% | 1.17 | 1.29 | 1.37 | 1.28 |
| 62 | 2.81 | Cl 56% | 1.59 | 1.99 | 0.90 | 1.49 |
| 63 | 2.83 | Cl 65% | 1.21 | 1.12 | 0.69 | 1.01 |
| 64 | 2.87 | Cl 72% | 1.57 | 1.47 | 0.90 | 1.31 |
| 65 | 2.97 | Cl 76% | 1.70 | 1.62 | 1.42 | 1.58 |
| 66 | 3.02 | Cl 80% | 0.76 | 1.03 | 0.66 | 0.81 |
| 67 | 3.04 | Cl 77% | 1.04 | 1.52 | 0.75 | 1.10 |
| 68 | 3.12 | Cl 73% | 1.52 | 1.52 | 0.95 | 1.33 |
| 69 | 3.13 | Cl 69% | 1.51 | 1.12 | 0.69 | 1.11 |
| 70 | 3.15 | Cl 72% | 1.10 | 1.56 | 1.03 | 1.23 |
| 71 | 3.22 | Cl 83% | 1.09 | 1.67 | 0.90 | 1.22 |
| 72 | 3.26 | Cl 72% | 1.30 | 1.70 | 1.48 | 1.50 |
| 73 | 3.32 | Cl 68% | 0.35 | 1.06 | 0.51 | 0.64 |
| 74 | 3.40 | Cl 71% | 0.75 | 0.52 | 0.42 | 0.56 |
| 75 | 3.42 | Cl 76% | 1.37 | 1.19 | 1.10 | 1.22 |
| 76 | 3.44 | Cl 76% | 0.72 | 0.73 | 0.46 | 0.64 |
| 77 | 3.48 | Cl 80% | 0.87 | 1.17 | 0.83 | 0.96 |
| 78 | 3.53 | Cl 75% | 0.99 | 0.72 | 0.98 | 0.90 |
| 79 | 3.59 | Cl 84% | 0.91 | 1.41 | 0.87 | 1.06 |
| 80 | 3.68 | Cl 76% | 0.96 | 1.19 | 0.77 | 0.97 |
| 81 | 3.74 | Cl 78% | 0.99 | 0.79 | 0.73 | 0.84 |
| 82 | 3.77 | Cl 75% | 1.02 | 1.17 | 0.66 | 0.95 |
| 83 | 3.81 | Cl 75% | 0.84 | 1.30 | 0.63 | 0.92 |
| 84 | 3.87 | Cl 72% | 0.78 | 1.08 | 0.82 | 0.90 |
| 85 | 3.89 | Cl 76% | 0.84 | 0.97 | 0.40 | 0.74 |
| 86 | 3.95 | Cl 82% | 1.08 | 1.20 | 0.50 | 0.93 |
| 87 | 3.99 | Cl 84% | 0.35 | 1.29 | 0.47 | 0.71 |
| 88 | 4.05 | Cl 80% | 1.02 | 0.93 | 0.56 | 0.84 |
| 89 | 4.15 | Cl 83% | 0.83 | 0.58 | 0.20 | 0.54 |
| 90 | 4.20 | Cl 86% | 0.92 | 0.75 | 1.10 | 0.92 |
| 91 | 4.29 | Cl 71% | 1.09 | 0.88 | 0.42 | 0.79 |
| 92 | 4.32 | Cl 70% | 1.85 | 1.23 | 0.95 | 1.35 |
| 93 | 4.43 | Cl 82% | 1.05 | 0.81 | 0.33 | 0.73 |
| 94 | 4.93 | Cl 66% | 1.55 | 2.88 | 1.54 | 1.99 |
| 95 | 6.04 | Cl 79% | 0.09 | 0.33 | 0.17 | 0.20 |
| 96 | 6.16 | Cl 76% | 0.34 | 0.91 | 0.41 | 0.55 |
| 97 | 6.25 | Cl 77% | 0.36 | 1.09 | 0.15 | 0.53 |
| 98 | 6.38 | Cl 81% | 0.52 | 0.48 | 0.54 | 0.51 |
| 99 | 6.98 | Cl 75% | −0.24 | 1.01 | 1.55 | 0.77 |
| 100 | 7.46 | Cl 73% | 0.28 | 0.71 | 0.33 | 0.44 |
| 101 | 7.58 | Cl 79% | 0.57 | 1.22 | 0.13 | 0.64 |
| 102 | 7.92 | Cl 81% | 0.37 | 0.54 | 1.18 | 0.70 |
| 103 | 8.31 | Cl 84% | 0.20 | 0.59 | 0.72 | 0.50 |
| 104 | 8.54 | Cl 90% | 0.14 | 0.19 | 0.30 | 0.21 |
| 105 | 8.64 | Cl 87% | 0.43 | 0.27 | 0.53 | 0.41 |
| 106 | 8.89 | Cl 93% | 0.14 | 0.53 | 0.46 | 0.38 |
| 107 | 8.93 | Cl 68% | 0.38 | 0.11 | 0.56 | 0.35 |
| 108 | 9.03 | Cl 78% | 0.40 | 0.57 | 0.61 | 0.53 |
| 109 | 9.18 | Cl 71% | 0.24 | 0.49 | 0.43 | 0.39 |
| 110 | 9.29 | Cl 91% | −0.12 | 0.15 | 0.45 | 0.16 |
| 111 | 9.37 | Cl 79% | 0.29 | 0.56 | 0.43 | 0.43 |
| 112 | 9.46 | Cl 85% | 0.29 | 0.14 | 0.41 | 0.28 |
| 113 | 9.46 | Cl 72% | 0.29 | 0.14 | 0.41 | 0.28 |
| 114 | 9.53 | Cl 67% | 0.02 | 0.44 | 0.40 | 0.29 |
| 115 | 9.60 | Cl 83% | 0.17 | 0.28 | 0.34 | 0.26 |
| 116 | 9.63 | Cl 69% | 0.32 | −0.20 | 0.49 | 0.20 |
| 117 | 9.76 | Cl 80% | 0.28 | 0.34 | 0.11 | 0.24 |
| 118 | 9.78 | Cl 79% | 0.33 | 0.41 | 0.32 | 0.36 |
| 119 | 9.82 | Cl 88% | 0.33 | 0.14 | 0.25 | 0.24 |
| 120 | 9.91 | Cl 71% | 0.34 | 0.27 | 0.45 | 0.35 |
| 121 | 10.32 | Cl 74% | −0.10 | 0.06 | 0.40 | 0.12 |
| 122 | 10.50 | Cl 65% | 0.19 | 0.53 | 0.49 | 0.40 |
| 123 | 10.52 | Cl 77% | 0.23 | 0.07 | 0.16 | 0.15 |
| 124 | 10.68 | Cl 65% | 0.45 | 0.46 | 0.43 | 0.45 |
| 125 | 10.72 | Cl 79% | 0.19 | 0.44 | −0.08 | 0.18 |
| 126 | 10.81 | Cl 80% | −0.03 | 0.34 | 0.36 | 0.22 |

Over the whole mesh, with the branches numbered by frequency at each wave vector:

| Branch | Range (THz) | Mean γ | Its standard deviation | Heat capacity at 300 K (k) | Mostly |
| --- | --- | --- | --- | --- | --- |
| 1 | 0.12i to 0.35 | −1.79 | 11.21 | 0.930 | Cs 33% |
| 2 | 0.14 to 0.49 | −0.02 | 3.93 | 1.000 | Cl 31% |
| 3 | 0.19 to 0.59 | 0.00 | 3.06 | 1.000 | Cs 30% |
| 4 | 0.37 to 0.64 | −0.19 | 2.29 | 0.999 | Cl 29% |
| 5 | 0.45 to 0.66 | 0.55 | 2.36 | 0.999 | Cs 30% |
| 6 | 0.52 to 0.70 | 1.17 | 1.13 | 0.999 | Cs 29% |
| 7 | 0.61 to 0.75 | 1.67 | 0.72 | 0.999 | Au 30% |
| 8 | 0.65 to 0.78 | 1.66 | 0.81 | 0.999 | Au 29% |
| 9 | 0.69 to 0.81 | 1.91 | 0.60 | 0.999 | Au 29% |
| 10 | 0.75 to 0.83 | 1.97 | 0.53 | 0.999 | Au 28% |
| 11 | 0.79 to 0.86 | 1.90 | 0.46 | 0.999 | Cs 27% |
| 12 | 0.82 to 0.90 | 1.72 | 0.47 | 0.998 | Au 28% |
| 13 | 0.85 to 0.95 | 1.83 | 0.37 | 0.998 | Cs 28% |
| 14 | 0.88 to 0.97 | 1.70 | 0.33 | 0.998 | Cs 30% |
| 15 | 0.91 to 1.01 | 1.79 | 0.33 | 0.998 | Cs 32% |
| 16 | 0.97 to 1.06 | 1.72 | 0.30 | 0.998 | Au 30% |
| 17 | 1.01 to 1.09 | 1.75 | 0.35 | 0.998 | Cs 32% |
| 18 | 1.04 to 1.13 | 1.77 | 0.32 | 0.998 | Cs 35% |
| 19 | 1.07 to 1.17 | 1.81 | 0.26 | 0.997 | Cs 36% |
| 20 | 1.11 to 1.21 | 1.83 | 0.26 | 0.997 | Cs 38% |
| 21 | 1.15 to 1.24 | 1.80 | 0.23 | 0.997 | Cs 39% |
| 22 | 1.19 to 1.25 | 1.86 | 0.25 | 0.997 | Cs 40% |
| 23 | 1.22 to 1.28 | 1.88 | 0.27 | 0.997 | Cs 43% |
| 24 | 1.25 to 1.31 | 1.90 | 0.24 | 0.997 | Cs 44% |
| 25 | 1.28 to 1.33 | 1.94 | 0.24 | 0.996 | Cs 44% |
| 26 | 1.29 to 1.37 | 1.94 | 0.25 | 0.996 | Cs 45% |
| 27 | 1.32 to 1.41 | 1.87 | 0.21 | 0.996 | Cs 47% |
| 28 | 1.36 to 1.44 | 1.87 | 0.20 | 0.996 | Cs 47% |
| 29 | 1.39 to 1.47 | 1.83 | 0.28 | 0.996 | Cs 46% |
| 30 | 1.42 to 1.51 | 1.71 | 0.22 | 0.995 | Cs 47% |
| 31 | 1.46 to 1.53 | 1.64 | 0.18 | 0.995 | Cs 45% |
| 32 | 1.50 to 1.58 | 1.75 | 0.21 | 0.995 | Cs 43% |
| 33 | 1.55 to 1.62 | 1.73 | 0.19 | 0.995 | Cs 42% |
| 34 | 1.59 to 1.65 | 1.80 | 0.24 | 0.994 | Cs 42% |
| 35 | 1.64 to 1.72 | 1.87 | 0.18 | 0.994 | Cs 41% |
| 36 | 1.67 to 1.74 | 1.90 | 0.20 | 0.994 | Cs 38% |
| 37 | 1.71 to 1.79 | 2.00 | 0.22 | 0.993 | Cl 36% |
| 38 | 1.74 to 1.82 | 1.85 | 0.20 | 0.993 | Cl 37% |
| 39 | 1.78 to 1.85 | 1.75 | 0.23 | 0.993 | Cl 39% |
| 40 | 1.81 to 1.90 | 1.90 | 0.29 | 0.993 | Cl 39% |
| 41 | 1.87 to 1.93 | 1.89 | 0.20 | 0.992 | Cl 40% |
| 42 | 1.90 to 1.98 | 1.80 | 0.19 | 0.992 | Cl 43% |
| 43 | 1.96 to 2.04 | 1.60 | 0.15 | 0.992 | Cl 45% |
| 44 | 2.02 to 2.09 | 1.72 | 0.19 | 0.991 | Cl 49% |
| 45 | 2.06 to 2.14 | 1.70 | 0.16 | 0.991 | Cl 50% |
| 46 | 2.10 to 2.17 | 1.69 | 0.20 | 0.990 | Cl 49% |
| 47 | 2.15 to 2.22 | 1.58 | 0.18 | 0.990 | Cl 50% |
| 48 | 2.19 to 2.28 | 1.55 | 0.10 | 0.989 | Cl 53% |
| 49 | 2.24 to 2.32 | 1.40 | 0.15 | 0.989 | Cl 55% |
| 50 | 2.28 to 2.35 | 1.43 | 0.15 | 0.989 | Cl 55% |
| 51 | 2.31 to 2.39 | 1.39 | 0.24 | 0.988 | Cl 60% |
| 52 | 2.36 to 2.44 | 1.23 | 0.23 | 0.988 | Cl 60% |
| 53 | 2.39 to 2.48 | 1.32 | 0.19 | 0.987 | Cl 62% |
| 54 | 2.46 to 2.51 | 1.21 | 0.19 | 0.987 | Cl 61% |
| 55 | 2.48 to 2.54 | 1.30 | 0.22 | 0.987 | Cl 61% |
| 56 | 2.52 to 2.59 | 1.49 | 0.22 | 0.986 | Cl 66% |
| 57 | 2.57 to 2.62 | 1.57 | 0.17 | 0.986 | Cl 64% |
| 58 | 2.61 to 2.67 | 1.47 | 0.13 | 0.985 | Cl 67% |
| 59 | 2.64 to 2.71 | 1.56 | 0.16 | 0.985 | Cl 64% |
| 60 | 2.67 to 2.76 | 1.46 | 0.17 | 0.984 | Cl 65% |
| 61 | 2.73 to 2.80 | 1.32 | 0.11 | 0.984 | Cl 62% |
| 62 | 2.75 to 2.83 | 1.25 | 0.10 | 0.983 | Cl 65% |
| 63 | 2.83 to 2.88 | 1.24 | 0.09 | 0.983 | Cl 70% |
| 64 | 2.87 to 2.92 | 1.19 | 0.07 | 0.982 | Cl 74% |
| 65 | 2.93 to 2.99 | 1.23 | 0.13 | 0.982 | Cl 71% |
| 66 | 2.97 to 3.04 | 1.21 | 0.14 | 0.981 | Cl 72% |
| 67 | 3.00 to 3.09 | 1.13 | 0.16 | 0.980 | Cl 71% |
| 68 | 3.06 to 3.13 | 1.03 | 0.12 | 0.980 | Cl 75% |
| 69 | 3.10 to 3.16 | 1.08 | 0.12 | 0.979 | Cl 76% |
| 70 | 3.14 to 3.23 | 1.25 | 0.08 | 0.979 | Cl 76% |
| 71 | 3.20 to 3.27 | 1.25 | 0.10 | 0.978 | Cl 75% |
| 72 | 3.24 to 3.33 | 1.19 | 0.11 | 0.977 | Cl 74% |
| 73 | 3.31 to 3.37 | 0.99 | 0.21 | 0.976 | Cl 76% |
| 74 | 3.37 to 3.45 | 0.92 | 0.16 | 0.976 | Cl 74% |
| 75 | 3.41 to 3.48 | 0.93 | 0.14 | 0.975 | Cl 72% |
| 76 | 3.45 to 3.53 | 0.83 | 0.12 | 0.974 | Cl 77% |
| 77 | 3.48 to 3.56 | 0.85 | 0.11 | 0.974 | Cl 77% |
| 78 | 3.52 to 3.61 | 0.94 | 0.10 | 0.973 | Cl 77% |
| 79 | 3.59 to 3.67 | 0.94 | 0.13 | 0.973 | Cl 76% |
| 80 | 3.61 to 3.72 | 0.95 | 0.09 | 0.972 | Cl 77% |
| 81 | 3.70 to 3.77 | 0.86 | 0.09 | 0.971 | Cl 74% |
| 82 | 3.76 to 3.81 | 0.93 | 0.11 | 0.970 | Cl 75% |
| 83 | 3.80 to 3.86 | 0.81 | 0.08 | 0.969 | Cl 78% |
| 84 | 3.84 to 3.91 | 0.80 | 0.07 | 0.969 | Cl 78% |
| 85 | 3.87 to 3.97 | 0.78 | 0.08 | 0.968 | Cl 77% |
| 86 | 3.94 to 4.03 | 0.83 | 0.07 | 0.967 | Cl 80% |
| 87 | 3.97 to 4.06 | 0.83 | 0.07 | 0.966 | Cl 81% |
| 88 | 4.04 to 4.15 | 0.82 | 0.07 | 0.965 | Cl 80% |
| 89 | 4.10 to 4.19 | 0.78 | 0.08 | 0.964 | Cl 82% |
| 90 | 4.18 to 4.24 | 0.81 | 0.07 | 0.963 | Cl 82% |
| 91 | 4.23 to 4.30 | 0.84 | 0.05 | 0.962 | Cl 79% |
| 92 | 4.34 to 4.46 | 0.99 | 0.14 | 0.960 | Cl 76% |
| 93 | 4.43 to 4.51 | 1.03 | 0.17 | 0.958 | Cl 76% |
| 94 | 4.94 to 5.05 | 1.94 | 0.02 | 0.949 | Cl 65% |
| 95 | 6.03 to 6.05 | 0.22 | 0.02 | 0.926 | Cl 79% |
| 96 | 6.14 to 6.24 | 0.50 | 0.03 | 0.922 | Cl 76% |
| 97 | 6.26 to 6.33 | 0.58 | 0.02 | 0.920 | Cl 76% |
| 98 | 6.39 to 6.49 | 0.50 | 0.01 | 0.916 | Cl 81% |
| 99 | 6.98 to 7.00 | 0.76 | 0.00 | 0.902 | Cl 75% |
| 100 | 7.46 to 7.51 | 0.45 | 0.01 | 0.889 | Cl 75% |
| 101 | 7.58 to 7.60 | 0.62 | 0.02 | 0.886 | Cl 77% |
| 102 | 7.90 to 7.92 | 0.68 | 0.01 | 0.877 | Cl 82% |
| 103 | 8.31 to 8.36 | 0.49 | 0.01 | 0.864 | Cl 84% |
| 104 | 8.52 to 8.57 | 0.22 | 0.00 | 0.858 | Cl 90% |
| 105 | 8.63 to 8.66 | 0.41 | 0.00 | 0.855 | Cl 87% |
| 106 | 8.88 to 8.92 | 0.39 | 0.01 | 0.847 | Cl 93% |
| 107 | 8.93 to 8.97 | 0.35 | 0.02 | 0.845 | Cl 68% |
| 108 | 9.03 to 9.10 | 0.51 | 0.02 | 0.842 | Cl 79% |
| 109 | 9.18 to 9.23 | 0.38 | 0.01 | 0.838 | Cl 73% |
| 110 | 9.26 to 9.31 | 0.17 | 0.04 | 0.835 | Cl 88% |
| 111 | 9.32 to 9.42 | 0.34 | 0.04 | 0.832 | Cl 77% |
| 112 | 9.43 to 9.47 | 0.32 | 0.03 | 0.829 | Cl 77% |
| 113 | 9.46 to 9.52 | 0.28 | 0.04 | 0.828 | Cl 78% |
| 114 | 9.52 to 9.60 | 0.25 | 0.03 | 0.826 | Cl 78% |
| 115 | 9.57 to 9.67 | 0.27 | 0.04 | 0.825 | Cl 76% |
| 116 | 9.64 to 9.73 | 0.27 | 0.03 | 0.821 | Cl 75% |
| 117 | 9.73 to 9.79 | 0.25 | 0.05 | 0.820 | Cl 78% |
| 118 | 9.78 to 9.84 | 0.27 | 0.06 | 0.818 | Cl 84% |
| 119 | 9.81 to 9.91 | 0.30 | 0.06 | 0.816 | Cl 79% |
| 120 | 9.89 to 9.95 | 0.37 | 0.02 | 0.814 | Cl 69% |
| 121 | 10.32 to 10.39 | 0.10 | 0.01 | 0.800 | Cl 76% |
| 122 | 10.50 to 10.52 | 0.35 | 0.04 | 0.794 | Cl 67% |
| 123 | 10.52 to 10.54 | 0.24 | 0.04 | 0.794 | Cl 72% |
| 124 | 10.68 to 10.74 | 0.34 | 0.11 | 0.788 | Cl 70% |
| 125 | 10.72 to 10.76 | 0.27 | 0.11 | 0.787 | Cl 74% |
| 126 | 10.81 to 10.83 | 0.22 | 0.01 | 0.784 | Cl 80% |

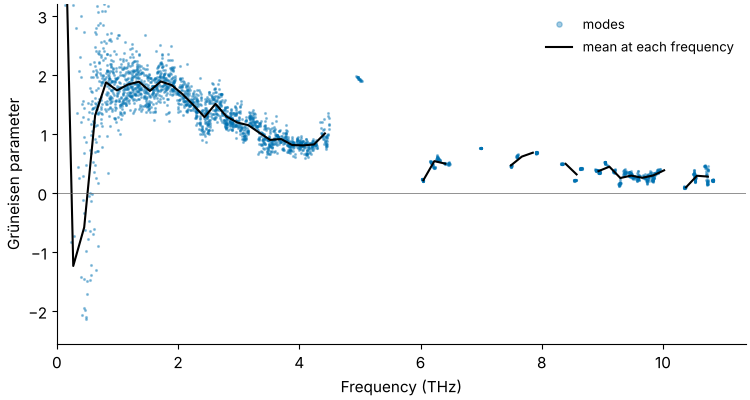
The volume Grüneisen parameters of 2,500 modes of S25 picked at random from the mesh, of which 33 lie outside the plot. A positive one softens as the crystal swells. Modes with a negative one hold 2.0% of the heat capacity at 300 K.

#### Expansion to first order

Warming at a fixed cell builds up a thermal pressure, positive in compression, whose slope with temperature is Σ c·γᵢ/V over the modes, where c is a mode's heat capacity. Letting the cell yield turns that into α = S·Σ c·γ/V. At 300 K, Cv = 2.8484 k per atom and V = 29.761 Å³ per atom, so Cv/V = 1.3214 MPa/K.

| Direction | γ, weighted by heat capacity | Thermal pressure's slope (MPa/K) | α (10⁻⁶/K) |
| --- | --- | --- | --- |
| xx | 1.416 | 1.871 | 86.13 |
| yy | 0.863 | 1.140 | −13.79 |
| zz | 1.111 | 1.468 | 32.89 |
| yz | −0.089 | −0.118 | 0.97 |
| xz | 0.123 | 0.162 | 34.02 |
| xy | −0.154 | −0.203 | −44.30 |

The first three add up to a volume coefficient of 105.2×10⁻⁶/K, and the shears are engineering strains. The tensor's principal values are −18.8, 28.8, 95.2×10⁻⁶/K. Zero-point motion alone swells the static cell by 0.71% in volume. The heat capacity at constant pressure adds T·V·α·C·α, which is 0.1346 k per atom at 300 K.

| T (K) | γ = αBV/Cv | α along a (10⁻⁶/K) | along b | along c | α volume | Volume over the static one (%) | Cp (J/(K mol of atoms)) |
| --- | --- | --- | --- | --- | --- | --- | --- |
| 30 | 1.372 | 65.32 | −22.06 | −0.20 | 44.92 | 0.759 | 8.210 |
| 40 | 1.374 | 71.71 | −17.13 | 2.79 | 58.87 | 0.812 | 10.764 |
| 50 | 1.357 | 75.85 | −13.10 | 4.95 | 68.87 | 0.876 | 12.766 |
| 75 | 1.302 | 81.18 | −6.49 | 8.29 | 83.70 | 1.069 | 16.238 |
| 100 | 1.249 | 83.42 | −2.81 | 10.27 | 91.46 | 1.289 | 18.567 |
| 125 | 1.208 | 84.50 | −0.60 | 11.58 | 96.07 | 1.523 | 20.248 |
| 150 | 1.178 | 85.11 | 0.82 | 12.48 | 99.03 | 1.768 | 21.484 |
| 200 | 1.141 | 85.71 | 2.45 | 13.58 | 102.42 | 2.272 | 23.117 |
| 250 | 1.120 | 85.99 | 3.30 | 14.19 | 104.20 | 2.789 | 24.120 |
| 300 | 1.108 | 86.14 | 3.79 | 14.54 | 105.23 | 3.313 | 24.801 |

Under 30 K the mesh is too coarse for the few modes that count. By 350 K the strain from warming has passed 1.7% in the mean or 3% in one direction, and a theory of first order gives no value.

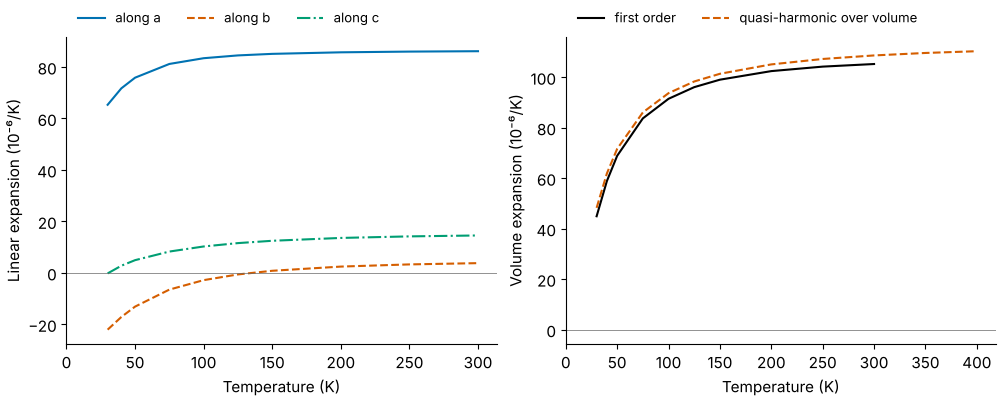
The coefficients of thermal expansion of S25, along the conventional cell's axes to first order (left) and of its volume (right). The first-order curves end before the strain from warming passes 1.7% in the mean or 3% in one direction. The quasi-harmonic curve ends where its least free energy leaves the volumes in the fit, or at 1,000 K.

#### The quasi-harmonic approximation over volume

At each of these volumes the cell's shape and the atoms were relaxed in the static potential, and the phonons were calculated again. Energies are in meV per atom, the static one being measured from the static minimum.

| Change (%) | Volume (Å³/atom) | Static energy | Static pressure (GPa) | Lowest mode (THz) | Mean (THz) | Phonons' free energy at 0 K | 300 K | 600 K | 900 K | In the fit |
| --- | --- | --- | --- | --- | --- | --- | --- | --- | --- | --- |
| −3.5 | 28.719 | 1.73 | 0.557 | 0.09i | 4.085 | 25.34 | −55.65 | −222.01 | −428.23 | no |
| −2.0 | 29.166 | 0.54 | 0.301 | 0.13i | 4.032 | 25.01 | −57.31 | −225.27 | −433.09 | no |
| −1.0 | 29.463 | 0.14 | 0.145 | 0.24i | 3.997 | 24.80 | −58.00 | −226.36 | −434.48 | no |
| 0.0 | 29.761 | 0.00 | 0.000 | 0.13i | 3.969 | 24.62 | −59.24 | −229.07 | −438.77 | yes |
| 1.0 | 30.058 | 0.13 | −0.133 | 0.13i | 3.940 | 24.44 | −60.09 | −230.71 | −441.21 | yes |
| 2.0 | 30.356 | 0.49 | −0.256 | 0.15i | 3.913 | 24.28 | −60.89 | −232.27 | −443.54 | yes |
| 3.5 | 30.802 | 1.44 | −0.422 | 0.17i | 3.875 | 24.04 | −62.15 | −234.76 | −447.25 | yes |
| 5.0 | 31.249 | 2.82 | −0.562 | 0.19i | 3.841 | 23.83 | −63.22 | −236.86 | −450.39 | yes |
| 7.0 | 31.844 | 5.22 | −0.723 | 0.22i | 3.798 | 23.56 | −64.86 | −240.06 | −455.15 | no |
| 9.5 | 32.588 | 8.94 | −0.876 | 0.24i | 3.748 | 23.25 | −66.92 | −244.09 | −461.14 | no |

Modes that are imaginary or under 0.1 THz are left out of the sums, and take their entropy with them. So the fit uses the longest run of volumes round the static one in which a real lowest mode keeps a third of its frequency, the share that is left out changes by under 0.05%, the cell relaxed, and the results lie on smooth curves.

The static energy is fitted by a third-order Birch–Murnaghan curve, which gives the calculated pressures within 0.01 GPa, and the phonons' free energy by a parabola, which misses it at 300 K by at most 0.042 meV per atom. Their sum F is least at the equilibrium volume. There B = V·∂²F/∂V², α = (∂s/∂V)/B with s the entropy, and Cp = Cv + T·V·B·α².

| T (K) | Volume (Å³/atom) | B (GPa) | α volume (10⁻⁶/K) | The same to first order | Cp (J/(K mol of atoms)) |
| --- | --- | --- | --- | --- | --- |
| 0 | 29.9714 | 13.9 | 0.0 | 0.0 | 0.000 |
| 50 | 30.0261 | 13.7 | 71.6 | 68.9 | 12.807 |
| 75 | 30.0860 | 13.6 | 86.1 | 83.7 | 16.243 |
| 100 | 30.1540 | 13.4 | 93.7 | 91.5 | 18.540 |
| 125 | 30.2266 | 13.3 | 98.3 | 96.1 | 20.189 |
| 150 | 30.3021 | 13.1 | 101.4 | 99.0 | 21.393 |
| 200 | 30.4595 | 12.8 | 105.1 | 102.4 | 22.961 |
| 250 | 30.6217 | 12.5 | 107.2 | 104.2 | 23.898 |
| 300 | 30.7872 | 12.2 | 108.6 | 105.2 | 24.513 |
| 350 | 30.9557 | 11.9 | 109.6 | none | 24.951 |
| 400 | 31.1265 | 11.7 | 110.3 | none | 25.284 |

By 450 K the least free energy has left the volumes in the fit, and no value is given.

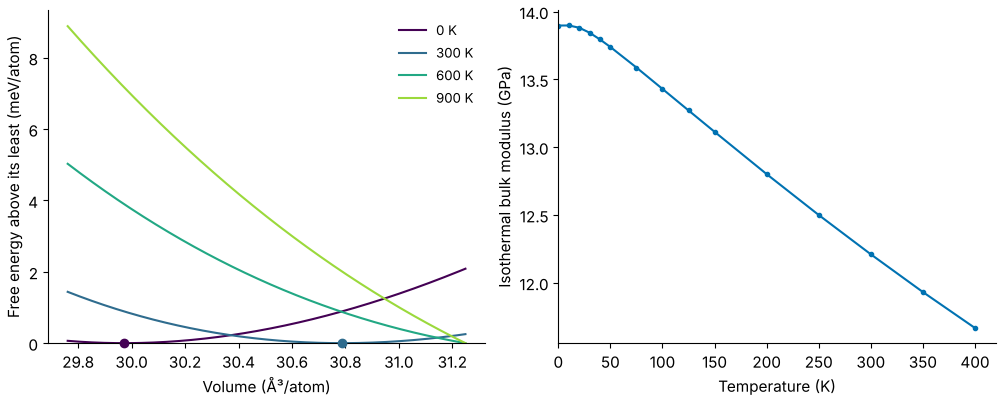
The fitted quasi-harmonic free energy of S25 against volume, each curve measured from its own lowest value, with a dot on each minimum that lies inside the range (left). The bulk modulus is the curvature at the minimum (right).

#### Error bars

The first-order calculation was repeated with a supercell of 126 atoms, a mesh of 6×4×6 and strains of ±1.0%. Its lowest mode is 0.25i THz. At 300 K the two runs give the following.

| Run | α along a (10⁻⁶/K) | along b | along c | α volume | γ = αBV/Cv | Static B (GPa) | Cp (J/(K mol of atoms)) | Entropy (J/(K mol of atoms)) |
| --- | --- | --- | --- | --- | --- | --- | --- | --- |
| Main | 86.14 | 3.79 | 14.54 | 105.23 | 1.11 | 13.92 | 24.80 | 45.31 |
| Repeated | 77.65 | 49.80 | −2.77 | 117.17 | 1.24 | 13.90 | 24.84 | 45.04 |

The potential was tested against r²SCAN+rVV10 in a cell of 42 atoms of S25, at rest and with every atom moved at random by about 0.06 Å along each axis, one way and then the opposite way. The part of the forces that changes sign is harmonic, and the part that keeps its sign is anharmonic.

| Part | DFT's rms force (eV/Å) | The potential's over DFT's, by least squares | Rms miss |
| --- | --- | --- | --- |
| Harmonic | 0.4380 | 1.04 | 4% |
| Anharmonic | 0.0916 | 1.03 | 4% |

Scaling each set of constants to match DFT gives a further row. The expansion goes as the cubic constants over the square of the harmonic ones, γ as their plain ratio, B as the harmonic ones, and the entropy as −1.5R times their logarithm.

| Value | Source | Arithmetic | Change |
| --- | --- | --- | --- |
| Volume expansion, first order (10⁻⁶/K) | supercell, mesh and strain | 117.17 − 105.23 | 11.94 |
| Volume expansion, first order (10⁻⁶/K) | the two theories | 108.63 − 105.23 | 3.40 |
| Volume expansion, first order (10⁻⁶/K) | the potential against DFT | 105.23 × (1.04²/1.03 − 1) | 5.27 |
| Volume expansion, quasi-harmonic over volume (10⁻⁶/K) | the two theories | 105.23 − 108.63 | −3.40 |
| Volume expansion, quasi-harmonic over volume (10⁻⁶/K) | the potential against DFT | 108.63 × (1.04²/1.03 − 1) | 5.44 |
| Grüneisen parameter, αBV/Cv | supercell, mesh and strain | 1.24 − 1.11 | 0.13 |
| Grüneisen parameter, αBV/Cv | the two theories | 3.40 × 0.0105, which is BV/Cv in 10⁶ K | 0.04 |
| Grüneisen parameter, αBV/Cv | the potential against DFT | 1.11 × (1.04/1.03 − 1) | 0.01 |
| Cp (J/(K mol of atoms)) | supercell, mesh and strain | 24.84 − 24.80 | 0.04 |
| Cp (J/(K mol of atoms)) | the expansion's bar | 2 × 13.49/142.84 × 1.12, which is Cp − Cv; 142.84 is the sum of the principal expansions without their signs | 0.21 |
| Vibrational entropy (J/(K mol of atoms)) | supercell, mesh and strain | 45.04 − 45.31 | −0.27 |
| Vibrational entropy (J/(K mol of atoms)) | the potential against DFT | 1.5R × ln 1.04 | 0.49 |
| Static bulk modulus (GPa) | supercell, mesh and strain | 13.90 − 13.92 | −0.02 |
| Static bulk modulus (GPa) | the potential against DFT | 13.92 × (1/1.04 − 1) | −0.54 |
| Bulk modulus, quasi-harmonic over volume (GPa) | the potential against DFT | 12.21 × (1/1.04 − 1) | −0.47 |

A value's bar is the root of the sum of the squares of its changes, and at least one in the last place that is printed.

### The polymorph's values

| At 300 K | Value | Error bar | The bar covers |
| --- | --- | --- | --- |
| Volume expansion, first order (10⁻⁶/K) | 105.2 | ±13.5 | supercell, mesh and strain; the two theories; the potential against DFT |
| Volume expansion, quasi-harmonic over volume (10⁻⁶/K) | 108.6 | ±6.4 | the two theories; the potential against DFT |
| Grüneisen parameter, αBV/Cv | 1.11 | ±0.14 | supercell, mesh and strain; the two theories; the potential against DFT |
| Cp (J/(K mol of atoms)) | 24.80 | ±0.21 | supercell, mesh and strain; the expansion's bar |
| Vibrational entropy (J/(K mol of atoms)) | 45.31 | ±0.56 | supercell, mesh and strain; the potential against DFT |
| Static bulk modulus (GPa) | 13.9 | ±0.5 | supercell, mesh and strain; the potential against DFT |
| Bulk modulus, quasi-harmonic over volume (GPa) | 12.2 | ±0.5 | the potential against DFT |
| Cp (J/(g K)) | 0.339 | ±0.003 | supercell, mesh and strain; the expansion's bar |
| Debye temperature of the hot limit, from the mean square frequency (K) | 314 | not calculated | nothing |

The linear expansion of S25 at 300 K, to first order and in 10⁻⁶/K, is:

| Run | Along a | Along b | Along c | Least principal value | Middle | Greatest |
| --- | --- | --- | --- | --- | --- | --- |
| Main | 86.1 | 3.8 | 14.5 | −18.8 | 28.8 | 95.2 |
| Repeated with other settings | 77.6 | 49.8 | −2.8 | −6.6 | 37.4 | 86.3 |

As a test, six supercells were drawn from the harmonic phonons' own distribution of displacements, with zero-point motion. This is the rms force that the harmonic constants miss in them, as a share of the whole, at the first of 100, 300 and 600 K where it passes 40%. A large share need not shift an element's mean frequency much.

| T (K) | All atoms of S25 | Cl | K | Zn | Cs | Au | Tl |
| --- | --- | --- | --- | --- | --- | --- | --- |
| 100 | 24% | 24% | 30% | 25% | 32% | 18% | 42% |
| 300 | 43% | 45% | 52% | 36% | 61% | 33% | 54% |

No bar covers anharmonicity beyond the quasi-harmonic level or the functional's error. The test against DFT enters only as overall ratios of the forces in a fixed cell, and strains nothing, so the potential's error can be far over these bars, most of all in the bulk modulus. With the force constants interpolated between the supercell's own wave vectors, S25 has imaginary modes down to 0.17i THz, which are left out of any sum that meets them. At q = (1/2, 0, 1/2) in the conventional cell's reciprocal axes, interpolation gives 0.17i THz, and a supercell that holds that wave vector gives 0.31 THz. So that mode is an artefact of the interpolation. In S25 43% of the rms force at 300 K isn't harmonic, so its values at that temperature and above are rough. For Tl in S25 42% of the rms force isn't harmonic at 100 K, so that element's motion is rough from there. No separate long-range electric term is added to the phonons, so the splitting of longitudinal from transverse optical modes is missing at Γ and rough near it. Values above room temperature assume that the phase survives.

The route over volume fits a parabola to the phonons' free energy and entropy. On the same volumes, other polynomials give:

| T (K) | Fit | Volume expansion (10⁻⁶/K) | Bulk modulus (GPa) |
| --- | --- | --- | --- |
| 300 | Parabola, as above | 108.6 | 12.2 |
| 300 | Cubic | 94.7 | 14.2 |
| 300 | Quartic | 86.4 | 16.4 |

So these quasi-harmonic values hang on the fit's order, which no bar covers. The higher orders also follow the noise more, so they don't replace the parabola's.

## Powder patterns and thermal motion of polymorph S25

DFT here is VASP in r²SCAN+rVV10.

The phonons here are calculated in the learned interatomic potential that was used for the structure search.

A powder pattern is how a laboratory would recognise the phase. The lines' places follow from the cell by Bragg's law, λ = 2d sin θ, and their strengths from the structure factor F = Σ f·exp(−2π² g·U·g)·exp(2πi g·r), summed over the atoms. Here g is the reciprocal vector of length 1/d, r an atom's place, U its tensor of mean square displacements, and f its scattering strength. For X-rays f starts at the atomic number and falls with sin θ/λ, and for neutrons it's a fixed length, which doesn't grow with the atomic number. Both come from standard tables for neutral, natural atoms. The wavelength is set to λ = 1.5406 Å (copper Kα₁) throughout.

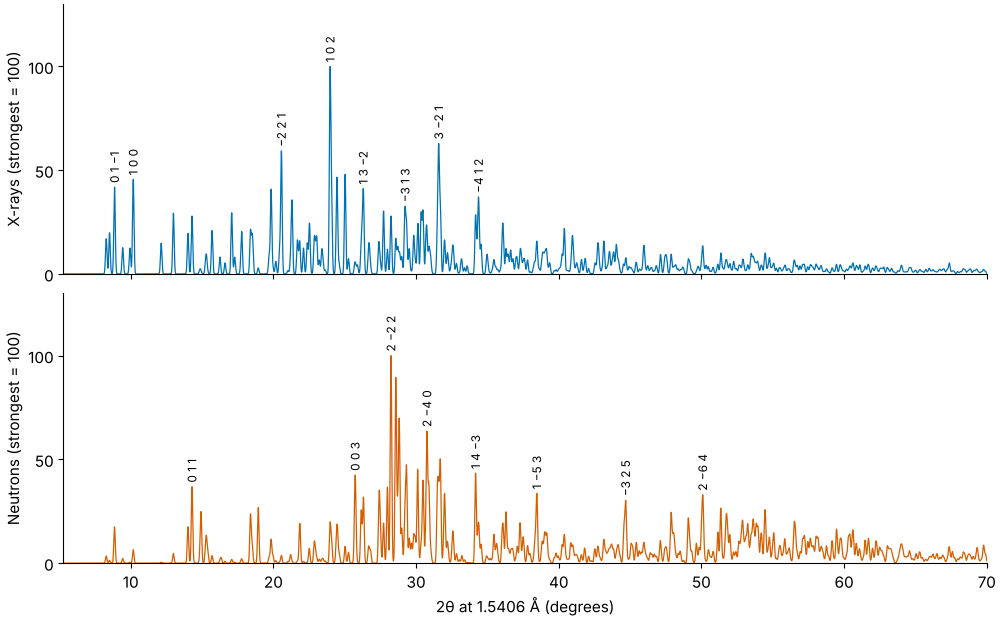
The calculated powder pattern of S25, for X-rays (top) and neutrons (bottom). Lines are given a full width of 0.12°, and some strong peaks are labelled, in the conventional cell of S25, by the reflection that adds the most at their top.

### Polymorph S25

DFT's static cell, in P1, has a = 10.176, b = 12.349 and c = 12.471 Å, with α = 107.5°, β = 112.9° and γ = 104.8°. The thermal strain comes from the learned potential's phonons in twelve strained cells. To first order it is the elastic compliance times Σ E·γ/V, where E is a mode's energy with its zero-point part, γ its Grüneisen tensor and V the volume. At 300 K that gives 2.60%, 0.19% and 0.49% along a, b and c. The cell then has a = 10.441, b = 12.373 and c = 12.533 Å, with α = 106.8°, β = 112.5° and γ = 105.9°, which is 3.3% larger in volume. The fractional coordinates are left as DFT's.

#### Thermal motion

An atom of mass m has U = Σ E·e·e*/(m·ω²), averaged over the mesh's wave vectors and summed over the branches, where E is a mode's energy with its zero-point part and e the atom's part of its eigenvector. These come from the learned potential's harmonic phonons, on a mesh of 8×6×6. A finite mesh misses a little of the longest waves' motion. At 300 K the distinct sites have the following, in Å², with B = 8π²U for the mean.

| Element and Wyckoff letter | x | y | z | Least U | Middle | Greatest | Mean U | B |
| --- | --- | --- | --- | --- | --- | --- | --- | --- |
| Cl a | 0.9644 | 0.9984 | 0.1820 | 0.0277 | 0.0404 | 0.0436 | 0.0372 | 2.94 |
| Cl a | 0.5333 | 0.8122 | 0.4123 | 0.0311 | 0.0430 | 0.0658 | 0.0466 | 3.68 |
| Cl a | 0.8417 | 0.2120 | 0.0505 | 0.0281 | 0.0499 | 0.0509 | 0.0430 | 3.39 |
| Cl a | 0.6844 | 0.1374 | 0.5430 | 0.0286 | 0.0466 | 0.0871 | 0.0541 | 4.27 |
| Cl a | 0.6223 | 0.3222 | 0.8555 | 0.0286 | 0.0471 | 0.0574 | 0.0443 | 3.50 |
| Cl a | 0.6433 | 0.0831 | 0.1871 | 0.0316 | 0.0589 | 0.0789 | 0.0565 | 4.46 |
| Cl a | 0.4306 | 0.5042 | 0.7076 | 0.0303 | 0.0433 | 0.0652 | 0.0463 | 3.66 |
| Cl a | 0.2786 | 0.6367 | 0.4915 | 0.0267 | 0.0360 | 0.0547 | 0.0392 | 3.09 |
| Cl a | 0.9614 | 0.3618 | 0.5169 | 0.0331 | 0.0438 | 0.0588 | 0.0452 | 3.57 |
| Cl a | 0.2443 | 0.1571 | 0.0863 | 0.0272 | 0.0372 | 0.0532 | 0.0392 | 3.10 |
| Cl a | 0.6027 | 0.4075 | 0.4893 | 0.0340 | 0.0631 | 0.1477 | 0.0816 | 6.44 |
| Cl a | 0.8606 | 0.5051 | 0.2081 | 0.0281 | 0.0451 | 0.0569 | 0.0434 | 3.43 |
| Cl a | 0.4744 | 0.4835 | 0.2242 | 0.0343 | 0.0839 | 0.1260 | 0.0814 | 6.43 |
| Cl a | 0.9274 | 0.4726 | 0.8031 | 0.0336 | 0.0603 | 0.0799 | 0.0579 | 4.58 |
| Cl a | 0.1575 | 0.5747 | 0.1357 | 0.0290 | 0.0372 | 0.3253 | 0.1305 | 10.31 |
| Cl a | 0.0128 | 0.8069 | 0.8953 | 0.0306 | 0.0423 | 0.0551 | 0.0426 | 3.37 |
| Cl a | 0.1085 | 0.8288 | 0.3379 | 0.0271 | 0.0423 | 0.0776 | 0.0490 | 3.87 |
| Cl a | 0.2630 | 0.2840 | 0.8322 | 0.0439 | 0.0507 | 0.2273 | 0.1073 | 8.47 |
| Cl a | 0.4996 | 0.7222 | 0.0912 | 0.0359 | 0.1085 | 0.1471 | 0.0972 | 7.67 |
| Cl a | 0.6115 | 0.8587 | 0.8660 | 0.0270 | 0.0379 | 0.0491 | 0.0380 | 3.00 |
| Cl a | 0.3143 | 0.9886 | 0.8414 | 0.0261 | 0.0337 | 0.0806 | 0.0468 | 3.70 |
| Cl a | 0.9757 | 0.7578 | 0.5600 | 0.0424 | 0.0605 | 0.1009 | 0.0679 | 5.36 |
| Cl a | 0.9231 | 0.0043 | 0.7300 | 0.0300 | 0.0462 | 0.0626 | 0.0463 | 3.65 |
| Cl a | 0.2695 | 0.1587 | 0.5233 | 0.0275 | 0.0408 | 0.1640 | 0.0774 | 6.11 |
| K a | 0.5357 | 0.2578 | 0.0564 | 0.0279 | 0.0448 | 0.0491 | 0.0406 | 3.21 |
| Zn a | 0.7497 | 0.0203 | 0.0667 | 0.0267 | 0.0318 | 0.0475 | 0.0353 | 2.79 |
| Zn a | 0.4029 | 0.3236 | 0.7193 | 0.0291 | 0.0320 | 0.0802 | 0.0471 | 3.72 |
| Zn a | 0.7678 | 0.3349 | 0.5822 | 0.0298 | 0.0354 | 0.0513 | 0.0388 | 3.07 |
| Zn a | 0.1307 | 0.6514 | 0.3161 | 0.0268 | 0.0340 | 0.0394 | 0.0334 | 2.64 |
| Zn a | 0.4253 | 0.6546 | 0.2131 | 0.0298 | 0.0442 | 0.0523 | 0.0421 | 3.33 |
| Zn a | 0.1254 | 0.9878 | 0.8918 | 0.0277 | 0.0314 | 0.0394 | 0.0328 | 2.59 |
| Cs a | 0.2044 | 0.3233 | 0.3442 | 0.0337 | 0.0399 | 0.0725 | 0.0487 | 3.85 |
| Cs a | 0.3359 | 0.9698 | 0.2350 | 0.0351 | 0.0445 | 0.2327 | 0.1041 | 8.22 |
| Cs a | 0.8800 | 0.9819 | 0.4232 | 0.0312 | 0.0620 | 0.1041 | 0.0658 | 5.19 |
| Cs a | 0.7814 | 0.6645 | 0.0039 | 0.0343 | 0.0409 | 0.0709 | 0.0487 | 3.84 |
| Cs a | 0.4617 | 0.9885 | 0.6458 | 0.0282 | 0.0412 | 0.0498 | 0.0397 | 3.14 |
| Cs a | 0.2284 | 0.6759 | 0.7747 | 0.0344 | 0.0358 | 0.0579 | 0.0427 | 3.37 |
| Au a | 0.8877 | 0.1219 | 0.8881 | 0.0280 | 0.0427 | 0.0429 | 0.0378 | 2.99 |
| Au a | 0.0948 | 0.3760 | 0.8248 | 0.0406 | 0.0455 | 0.0805 | 0.0555 | 4.38 |
| Au a | 0.7302 | 0.6143 | 0.3955 | 0.0328 | 0.0535 | 0.0775 | 0.0546 | 4.31 |
| Au a | 0.8957 | 0.4389 | 0.3675 | 0.0288 | 0.0337 | 0.0486 | 0.0370 | 2.92 |
| Tl a | 0.6705 | 0.7027 | 0.6317 | 0.0436 | 0.0511 | 0.0679 | 0.0542 | 4.28 |

| T (K) | Mean U of Cl | Mean U of K | Mean U of Zn | Mean U of Cs | Mean U of Au | Mean U of Tl |
| --- | --- | --- | --- | --- | --- | --- |
| 0 | 0.0052 | 0.0049 | 0.0032 | 0.0034 | 0.0024 | 0.0029 |
| 100 | 0.0206 | 0.0144 | 0.0133 | 0.0197 | 0.0156 | 0.0182 |
| 200 | 0.0397 | 0.0273 | 0.0257 | 0.0389 | 0.0309 | 0.0362 |
| 300 | 0.0591 | 0.0406 | 0.0383 | 0.0583 | 0.0463 | 0.0542 |
| 400 | 0.0786 | 0.0539 | 0.0509 | 0.0777 | 0.0616 | 0.0722 |
| 600 | 0.1177 | 0.0807 | 0.0762 | 0.1164 | 0.0924 | 0.1083 |
| 900 | 0.1764 | 0.1209 | 0.1143 | 0.1746 | 0.1386 | 0.1625 |

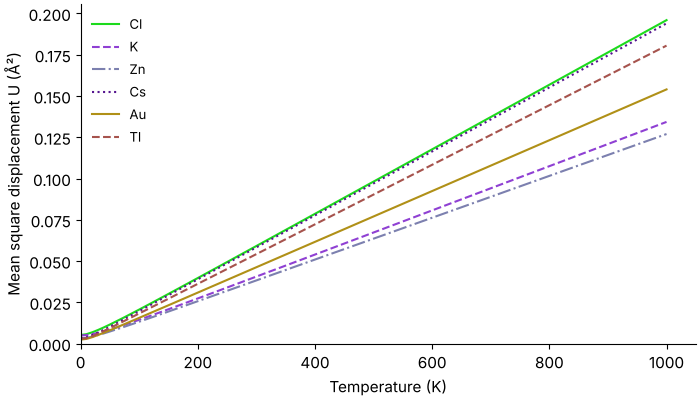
The harmonic mean square displacement along one direction in S25, averaged over directions and over each element's atoms. What remains at 0 K is zero-point motion.

#### The strongest X-ray line, worked through

For 1 0 2, d = 3.7094 Å, so 2θ = 23.97° and sin θ/λ = 0.1348 per Å. Each element's sum is over its atoms in the calculated cell of 42, and holds their phases and thermal factors.

| Element | f (electrons) | Sum, real part | Imaginary part |
| --- | --- | --- | --- |
| Cl | 14.11 | −0.012 | 2.119 |
| K | 15.70 | −0.563 | −0.759 |
| Zn | 26.68 | 3.525 | −4.064 |
| Cs | 48.32 | 1.319 | −5.061 |
| Au | 72.61 | −2.071 | −2.572 |
| Tl | 74.15 | 0.855 | −0.377 |

Adding f times each sum gives |F| = 553.1 electrons. The line's strength is |F|² times the number of equivalent reflections, 2, times the Lorentz and polarisation factor (1 + cos²2θ)/(sin²θ·cos θ) = 43.5. Neutrons have the same form without the factor 1 + cos²2θ.

#### Lines

From 2θ = 3.1° to 70°, 711 distinct reflections reach 1% of the strongest for X-rays or for neutrons. These are the 150 strongest. Reflections that overlap are listed apart.

| h k l | d (Å) | 2θ (°) | Equivalents | X-ray F (electrons) | X-ray strength (strongest = 100) | Neutron F (fm) | Neutron strength (strongest = 100) |
| --- | --- | --- | --- | --- | --- | --- | --- |
| 0 1 0 | 10.6665 | 8.28 | 2 | 79.0 | 17.8 | 8.9 | 3.8 |
| 0 0 1 | 10.3770 | 8.51 | 2 | 87.8 | 20.8 | 5.7 | 1.5 |
| 0 1 −1 | 9.9687 | 8.86 | 2 | 132.8 | 44.0 | 21.4 | 19.4 |
| 1 0 −1 | 9.3640 | 9.44 | 2 | 77.8 | 13.3 | 8.2 | 2.5 |
| 1 −1 0 | 8.8878 | 9.94 | 2 | 81.4 | 13.1 | 3.6 | 0.4 |
| 1 0 0 | 8.6857 | 10.18 | 2 | 159.2 | 47.9 | 15.0 | 7.2 |
| −1 1 1 | 7.2891 | 12.13 | 2 | 108.3 | 15.5 | 4.8 | 0.5 |
| 1 1 −1 | 6.8094 | 12.99 | 2 | 163.4 | 30.8 | 16.1 | 5.1 |
| 1 −1 1 | 6.3157 | 14.01 | 2 | 144.2 | 20.6 | 33.8 | 19.4 |
| 0 1 1 | 6.1912 | 14.29 | 2 | 175.8 | 29.3 | 50.0 | 40.8 |
| 0 2 −1 | 5.9320 | 14.92 | 2 | 40.3 | 1.4 | 42.2 | 26.6 |
| 1 −2 0 | 5.8083 | 15.24 | 2 | 75.7 | 4.8 | 22.8 | 7.5 |
| 0 1 −2 | 5.7822 | 15.31 | 2 | 96.5 | 7.7 | 27.2 | 10.6 |
| 1 1 0 | 5.6406 | 15.70 | 2 | 167.6 | 22.0 | 17.2 | 4.0 |
| 1 0 1 | 5.4490 | 16.25 | 2 | 108.2 | 8.6 | 10.4 | 1.4 |
| 0 0 2 | 5.1885 | 17.08 | 2 | 216.6 | 31.0 | 13.1 | 2.0 |
| −2 1 1 | 5.1255 | 17.29 | 2 | 115.0 | 8.5 | 6.8 | 0.5 |
| 0 2 −2 | 4.9843 | 17.78 | 2 | 175.4 | 18.7 | 13.2 | 1.9 |
| 2 −1 0 | 4.8202 | 18.39 | 2 | 192.6 | 21.0 | 50.5 | 25.4 |
| −1 1 2 | 4.7915 | 18.50 | 2 | 157.9 | 14.0 | 30.0 | 8.9 |
| −1 2 1 | 4.7773 | 18.56 | 2 | 124.1 | 8.6 | 13.4 | 1.8 |
| 2 0 −2 | 4.6820 | 18.94 | 2 | 75.9 | 3.1 | 56.1 | 29.6 |
| 1 2 −1 | 4.5035 | 19.70 | 2 | 134.1 | 8.8 | 19.2 | 3.2 |
| 1 2 −2 | 4.4720 | 19.84 | 2 | 296.7 | 42.6 | 38.2 | 12.5 |
| 2 0 0 | 4.3428 | 20.43 | 2 | 157.1 | 11.3 | 8.0 | 0.5 |
| −2 2 1 | 4.3163 | 20.56 | 2 | 370.6 | 61.8 | 22.7 | 4.1 |
| 1 1 −3 | 4.1682 | 21.30 | 2 | 295.1 | 36.4 | 10.6 | 0.8 |
| 2 1 −1 | 4.0968 | 21.68 | 2 | 190.2 | 14.6 | 10.3 | 0.8 |
| 0 2 1 | 4.0666 | 21.84 | 2 | 192.2 | 14.7 | 37.6 | 10.0 |
| 1 −3 1 | 4.0626 | 21.86 | 2 | 68.7 | 1.9 | 40.3 | 11.5 |
| 0 1 2 | 4.0173 | 22.11 | 2 | 184.2 | 13.1 | 11.5 | 0.9 |
| 1 0 −3 | 3.9708 | 22.37 | 2 | 202.1 | 15.4 | 7.2 | 0.3 |
| 1 −3 0 | 3.9466 | 22.51 | 2 | 156.7 | 9.1 | 32.4 | 7.0 |
| 0 3 −1 | 3.9420 | 22.54 | 2 | 215.4 | 17.3 | 11.5 | 0.9 |
| 2 −2 1 | 3.8874 | 22.86 | 2 | 199.1 | 14.3 | 38.0 | 9.4 |
| 2 −1 1 | 3.8753 | 22.93 | 2 | 168.6 | 10.2 | 28.8 | 5.4 |
| 1 2 0 | 3.8581 | 23.03 | 2 | 223.4 | 17.7 | 20.9 | 2.8 |
| 1 2 −3 | 3.7994 | 23.39 | 2 | 184.1 | 11.7 | 16.1 | 1.6 |
| 1 0 2 | 3.7094 | 23.97 | 2 | 553.1 | 100.0 | 58.4 | 20.2 |
| 2 1 −3 | 3.6936 | 24.07 | 2 | 337.2 | 36.8 | 44.8 | 11.8 |
| 1 −3 2 | 3.6383 | 24.45 | 2 | 350.0 | 38.4 | 32.0 | 5.9 |
| 2 −3 0 | 3.6319 | 24.49 | 2 | 192.9 | 11.6 | 48.0 | 13.1 |
| 0 3 0 | 3.5555 | 25.02 | 2 | 410.9 | 50.4 | 40.4 | 8.9 |
| 2 1 0 | 3.5227 | 25.26 | 2 | 162.4 | 7.7 | 32.7 | 5.7 |
| 2 −3 1 | 3.4641 | 25.70 | 2 | 122.9 | 4.3 | 49.1 | 12.5 |
| 0 0 3 | 3.4590 | 25.73 | 2 | 40.4 | 0.5 | 76.8 | 30.6 |
| −2 1 3 | 3.4537 | 25.77 | 2 | 78.8 | 1.7 | 40.3 | 8.4 |
| 2 2 −2 | 3.4047 | 26.15 | 2 | 153.2 | 6.4 | 41.4 | 8.6 |
| −3 1 2 | 3.4044 | 26.15 | 2 | 164.9 | 7.4 | 60.1 | 18.2 |
| −2 3 1 | 3.3930 | 26.24 | 2 | 221.9 | 13.3 | 20.2 | 2.0 |
| 1 3 −2 | 3.3843 | 26.31 | 2 | 361.7 | 35.1 | 82.4 | 33.8 |
| 3 0 −2 | 3.3404 | 26.67 | 2 | 196.1 | 10.0 | 39.7 | 7.6 |
| −3 2 1 | 3.3325 | 26.73 | 2 | 185.5 | 8.9 | 23.4 | 2.6 |
| 2 2 −3 | 3.2548 | 27.38 | 2 | 233.0 | 13.4 | 40.2 | 7.4 |
| 1 3 −1 | 3.2508 | 27.41 | 2 | 109.1 | 2.9 | 78.5 | 28.3 |
| 3 0 −1 | 3.2415 | 27.49 | 2 | 143.1 | 5.0 | 58.1 | 15.4 |
| 2 2 −1 | 3.2157 | 27.72 | 2 | 364.0 | 31.9 | 68.9 | 21.4 |
| 1 −2 3 | 3.1854 | 27.99 | 2 | 133.3 | 4.2 | 54.1 | 12.9 |
| 1 3 −3 | 3.1852 | 27.99 | 2 | 186.3 | 8.2 | 78.6 | 27.3 |
| 2 −2 2 | 3.1578 | 28.24 | 2 | 329.9 | 25.2 | 151.7 | 100.0 |
| −3 2 2 | 3.1541 | 28.27 | 2 | 134.5 | 4.2 | 51.6 | 11.6 |
| 3 0 −3 | 3.1213 | 28.57 | 2 | 279.2 | 17.6 | 151.7 | 97.7 |
| 1 1 −4 | 3.1096 | 28.68 | 2 | 89.3 | 1.8 | 44.3 | 8.3 |
| 1 2 1 | 3.1063 | 28.72 | 2 | 224.0 | 11.2 | 67.2 | 19.0 |
| 0 2 2 | 3.0956 | 28.82 | 2 | 167.1 | 6.2 | 131.6 | 72.4 |
| 1 −1 3 | 3.0771 | 28.99 | 2 | 198.1 | 8.6 | 66.6 | 18.3 |
| 1 2 −4 | 3.0554 | 29.20 | 2 | 281.4 | 17.0 | 39.8 | 6.4 |
| −3 1 3 | 3.0526 | 29.23 | 2 | 267.1 | 15.3 | 73.5 | 22.0 |
| 2 1 −4 | 3.0427 | 29.33 | 2 | 332.8 | 23.6 | 108.7 | 47.8 |
| 2 −3 2 | 3.0230 | 29.53 | 2 | 227.4 | 10.9 | 55.7 | 12.4 |
| 3 1 −2 | 3.0077 | 29.68 | 2 | 75.6 | 1.2 | 51.4 | 10.5 |
| 1 −4 2 | 2.9926 | 29.83 | 2 | 303.9 | 19.0 | 59.6 | 13.9 |
| 0 3 1 | 2.9824 | 29.94 | 2 | 72.3 | 1.1 | 49.1 | 9.4 |
| 0 4 −2 | 2.9660 | 30.11 | 2 | 244.9 | 12.1 | 107.1 | 44.2 |
| 3 −3 0 | 2.9626 | 30.14 | 2 | 201.0 | 8.1 | 18.2 | 1.3 |
| −2 2 3 | 2.9428 | 30.35 | 2 | 356.6 | 25.2 | 50.9 | 9.8 |
| 0 1 3 | 2.9310 | 30.47 | 2 | 242.2 | 11.5 | 40.7 | 6.2 |
| −2 3 2 | 2.9300 | 30.49 | 2 | 309.5 | 18.8 | 99.8 | 37.4 |
| 2 −4 1 | 2.9102 | 30.70 | 2 | 278.6 | 15.0 | 50.5 | 9.4 |
| 2 −4 0 | 2.9041 | 30.76 | 2 | 282.3 | 15.3 | 130.4 | 62.9 |
| 3 0 0 | 2.8952 | 30.86 | 2 | 92.3 | 1.6 | 54.7 | 11.0 |
| 0 2 −4 | 2.8911 | 30.90 | 2 | 237.2 | 10.7 | 93.1 | 31.7 |
| 3 1 −1 | 2.8386 | 31.49 | 2 | 325.6 | 19.4 | 101.0 | 36.1 |
| 3 −2 1 | 2.8305 | 31.58 | 2 | 569.0 | 58.9 | 96.5 | 32.8 |
| 2 2 0 | 2.8203 | 31.70 | 2 | 410.5 | 30.4 | 120.7 | 50.9 |
| −1 2 3 | 2.7963 | 31.98 | 2 | 267.3 | 12.7 | 92.1 | 29.2 |
| 1 3 −4 | 2.7908 | 32.05 | 2 | 160.0 | 4.5 | 58.3 | 11.6 |
| −3 2 3 | 2.7782 | 32.19 | 2 | 241.8 | 10.2 | 56.7 | 10.9 |
| −3 3 2 | 2.7489 | 32.55 | 2 | 229.2 | 9.0 | 53.7 | 9.6 |
| 2 3 −2 | 2.7425 | 32.63 | 2 | 219.0 | 8.1 | 37.0 | 4.5 |
| 1 4 −3 | 2.6222 | 34.17 | 2 | 425.2 | 27.7 | 124.3 | 47.0 |
| −3 1 4 | 2.6089 | 34.35 | 2 | 369.7 | 20.7 | 52.9 | 8.4 |
| −4 1 2 | 2.6046 | 34.40 | 2 | 381.2 | 22.0 | 68.9 | 14.2 |
| 0 0 4 | 2.5943 | 34.55 | 2 | 234.4 | 8.2 | 38.5 | 4.4 |
| −4 2 2 | 2.5628 | 34.98 | 2 | 227.7 | 7.6 | 21.4 | 1.3 |
| 3 1 0 | 2.5299 | 35.45 | 2 | 203.5 | 5.9 | 71.8 | 14.6 |
| 3 −4 1 | 2.5162 | 35.65 | 2 | 65.5 | 0.6 | 53.1 | 7.9 |
| 3 2 −4 | 2.4876 | 36.08 | 2 | 327.0 | 14.6 | 45.7 | 5.7 |
| 3 0 1 | 2.4845 | 36.12 | 2 | 47.5 | 0.3 | 58.0 | 9.2 |
| 1 2 −5 | 2.4729 | 36.30 | 2 | 305.7 | 12.6 | 99.5 | 26.9 |
| 2 2 −5 | 2.4516 | 36.63 | 2 | 269.1 | 9.5 | 38.2 | 3.9 |
| 4 −2 0 | 2.4101 | 37.28 | 2 | 250.3 | 7.9 | 88.5 | 20.3 |
| −2 2 4 | 2.3958 | 37.51 | 2 | 147.1 | 2.7 | 58.8 | 8.8 |
| 1 −5 3 | 2.3385 | 38.46 | 2 | 288.0 | 9.8 | 108.3 | 28.7 |
| −1 3 3 | 2.3157 | 38.86 | 2 | 255.0 | 7.5 | 50.3 | 6.1 |
| 3 −1 2 | 2.3071 | 39.01 | 2 | 232.4 | 6.2 | 70.8 | 12.0 |
| 0 1 4 | 2.2976 | 39.18 | 2 | 178.0 | 3.6 | 62.6 | 9.3 |
| −4 4 1 | 2.2398 | 40.23 | 2 | 291.5 | 9.1 | 62.9 | 8.9 |
| 3 −5 1 | 2.2311 | 40.39 | 2 | 290.9 | 9.0 | 63.0 | 8.9 |
| 0 1 −5 | 2.2311 | 40.39 | 2 | 325.7 | 11.3 | 26.9 | 1.6 |
| −3 1 5 | 2.2081 | 40.83 | 2 | 88.5 | 0.8 | 60.0 | 7.9 |
| −2 5 1 | 2.2034 | 40.93 | 2 | 311.2 | 10.0 | 35.5 | 2.8 |
| 1 0 4 | 2.2012 | 40.97 | 2 | 286.8 | 8.5 | 41.3 | 3.7 |
| 2 4 −1 | 2.1143 | 42.73 | 2 | 316.2 | 9.4 | 53.1 | 5.7 |
| 1 3 2 | 2.0942 | 43.16 | 2 | 331.5 | 10.1 | 59.9 | 7.2 |
| 1 −6 2 | 2.0558 | 44.01 | 2 | 362.5 | 11.5 | 38.1 | 2.8 |
| −5 2 1 | 2.0315 | 44.57 | 2 | 52.6 | 0.2 | 88.8 | 14.9 |
| −3 2 5 | 2.0270 | 44.67 | 2 | 174.3 | 2.6 | 94.7 | 16.8 |
| 3 4 −5 | 1.8987 | 47.87 | 2 | 280.6 | 5.7 | 105.2 | 18.5 |
| 2 0 4 | 1.8547 | 49.08 | 2 | 197.4 | 2.7 | 90.7 | 13.1 |
| −2 1 6 | 1.8513 | 49.18 | 2 | 201.4 | 2.8 | 69.0 | 7.6 |
| −5 4 3 | 1.8350 | 49.64 | 2 | 111.1 | 0.8 | 76.2 | 9.1 |
| 1 0 5 | 1.8224 | 50.01 | 2 | 219.4 | 3.2 | 95.4 | 14.1 |
| 2 −6 4 | 1.8191 | 50.10 | 2 | 368.5 | 8.9 | 134.2 | 27.8 |
| 2 −2 5 | 1.7845 | 51.15 | 2 | 173.1 | 1.9 | 83.6 | 10.4 |
| 0 6 0 | 1.7778 | 51.35 | 2 | 277.7 | 4.8 | 116.1 | 20.0 |
| 1 −6 5 | 1.7655 | 51.74 | 2 | 256.9 | 4.0 | 100.3 | 14.7 |
| 2 1 −7 | 1.7579 | 51.98 | 2 | 184.5 | 2.0 | 84.9 | 10.5 |
| −6 2 3 | 1.7384 | 52.61 | 2 | 185.3 | 2.0 | 81.1 | 9.4 |
| 4 −6 2 | 1.7320 | 52.81 | 2 | 43.2 | 0.1 | 74.4 | 7.8 |
| 0 0 6 | 1.7295 | 52.90 | 2 | 149.8 | 1.3 | 81.0 | 9.3 |
| 0 5 2 | 1.7226 | 53.13 | 2 | 128.1 | 0.9 | 87.3 | 10.7 |
| 4 0 2 | 1.7192 | 53.24 | 2 | 244.9 | 3.4 | 109.3 | 16.7 |
| 4 −2 3 | 1.7117 | 53.49 | 2 | 337.5 | 6.4 | 91.3 | 11.6 |
| 1 −7 1 | 1.7085 | 53.60 | 2 | 190.3 | 2.0 | 79.0 | 8.6 |
| −5 3 5 | 1.7059 | 53.69 | 2 | 212.7 | 2.5 | 88.5 | 10.8 |
| −2 6 2 | 1.7011 | 53.85 | 2 | 128.4 | 0.9 | 101.6 | 14.2 |
| 1 −7 4 | 1.6976 | 53.97 | 2 | 96.6 | 0.5 | 84.6 | 9.8 |
| 1 1 −7 | 1.6845 | 54.42 | 2 | 253.6 | 3.5 | 93.9 | 11.9 |
| −5 5 3 | 1.6826 | 54.49 | 2 | 304.6 | 5.0 | 99.5 | 13.3 |
| −1 5 3 | 1.6750 | 54.76 | 2 | 320.1 | 5.5 | 76.0 | 7.7 |
| 6 0 −3 | 1.6660 | 55.08 | 2 | 238.4 | 3.0 | 88.8 | 10.4 |
| 3 4 −7 | 1.6454 | 55.83 | 2 | 206.7 | 2.2 | 80.5 | 8.4 |
| −3 1 7 | 1.6283 | 56.47 | 2 | 204.1 | 2.1 | 79.9 | 8.1 |
| 3 −4 5 | 1.6090 | 57.21 | 2 | 244.9 | 2.9 | 86.4 | 9.3 |
| 5 −2 2 | 1.6030 | 57.44 | 2 | 238.8 | 2.7 | 81.0 | 8.1 |
| 2 4 2 | 1.5532 | 59.47 | 2 | 177.4 | 1.4 | 97.1 | 11.1 |
| 1 −4 7 | 1.5340 | 60.29 | 2 | 156.1 | 1.0 | 89.3 | 9.2 |
| 1 6 −7 | 1.5312 | 60.41 | 2 | 254.0 | 2.8 | 104.2 | 12.4 |
| −4 7 2 | 1.5072 | 61.47 | 2 | 237.1 | 2.3 | 94.3 | 9.9 |

### Limits

As a test, six supercells were drawn from the harmonic phonons' own distribution of displacements, with zero-point motion. This is the rms force that the harmonic constants miss in them, as a share of the whole, at the first of 100, 300 and 600 K where it passes 40%. A large share need not shift an element's mean frequency much.

| T (K) | All atoms of S25 | Cl | K | Zn | Cs | Au | Tl |
| --- | --- | --- | --- | --- | --- | --- | --- |
| 100 | 24% | 24% | 30% | 25% | 32% | 18% | 42% |
| 300 | 43% | 45% | 52% | 36% | 61% | 33% | 54% |

Texture, absorption, anomalous scattering and diffuse scattering are left out. With the force constants interpolated between the supercell's own wave vectors, S25 has imaginary modes down to 0.17i THz, which are left out of any sum that meets them. At q = (1/2, 0, 1/2) in the conventional cell's reciprocal axes, interpolation gives 0.17i THz, and a supercell that holds that wave vector gives 0.31 THz. So that mode is an artefact of the interpolation. In S25 43% of the rms force at 300 K isn't harmonic, so its values at that temperature and above are rough. For Tl in S25 42% of the rms force isn't harmonic at 100 K, so that element's motion is rough from there. No separate long-range electric term is added to the phonons, so the splitting of longitudinal from transverse optical modes is missing at Γ and rough near it.



Further known sources of error: the form of the fit or interpolation.

## Local structure and the atoms' vibrations of polymorph S25

The phonons here are calculated in the learned interatomic potential that was used for the structure search.

Total scattering and X-ray absorption fine structure see distances between atoms, blurred by vibration. Neighbours tend to move together, so the blur is less than their separate motions would give. For two atoms joined by the unit vector d, the mean square relative displacement is σ² = d·U₁·d + d·U₂·d − 2⟨(d·u₁)(d·u₂)⟩, where U is an atom's own mean square displacement and the last term is summed over all the phonons with their phases.

### Polymorph S25

The phonons are the learned potential's, from a supercell of 210 atoms and a mesh of 8×6×6 wave vectors. Distances are those of its static structure, with no thermal expansion.

#### Near contacts

Each row is a set of contacts that symmetry makes equal, in the first shell of its two elements. Two elements are listed if their shortest distance is within 1.25 times the larger of their nearest-neighbour distances. A shell ends at the widest gap in their distances that begins within 1.35 times the shortest. σ² is in Å². The last column is the share of the two atoms' separate motion at 300 K that their moving together removes.

| Pair | Length (Å) | In the primitive cell | σ² at 20 K | σ² at 100 K | σ² at 200 K | σ² at 300 K | σ² at 450 K | σ² at 600 K | Correlation |
| --- | --- | --- | --- | --- | --- | --- | --- | --- | --- |
| K–Cl | 3.072 | 1 | 0.0061 | 0.0085 | 0.0140 | 0.0201 | 0.0296 | 0.0392 | 70% |
| K–Cl | 3.119 | 1 | 0.0067 | 0.0094 | 0.0159 | 0.0229 | 0.0338 | 0.0447 | 68% |
| K–Cl | 3.187 | 1 | 0.0080 | 0.0134 | 0.0237 | 0.0347 | 0.0514 | 0.0683 | 63% |
| K–Cl | 3.222 | 1 | 0.0068 | 0.0121 | 0.0213 | 0.0310 | 0.0459 | 0.0610 | 46% |
| K–Cl | 3.229 | 1 | 0.0089 | 0.0161 | 0.0292 | 0.0429 | 0.0638 | 0.0847 | 60% |
| K–Cl | 3.239 | 1 | 0.0079 | 0.0156 | 0.0283 | 0.0416 | 0.0618 | 0.0822 | 60% |
| K–Cl | 3.317 | 1 | 0.0092 | 0.0194 | 0.0359 | 0.0529 | 0.0788 | 0.1048 | 48% |
| K–Cl | 3.336 | 1 | 0.0088 | 0.0187 | 0.0345 | 0.0509 | 0.0757 | 0.1007 | 34% |
| Zn–Cl | 2.202 | 1 | 0.0022 | 0.0022 | 0.0027 | 0.0034 | 0.0046 | 0.0059 | 94% |
| Zn–Cl | 2.205 | 1 | 0.0022 | 0.0023 | 0.0028 | 0.0035 | 0.0048 | 0.0061 | 95% |
| Zn–Cl | 2.210 | 1 | 0.0022 | 0.0023 | 0.0028 | 0.0035 | 0.0048 | 0.0061 | 95% |
| Zn–Cl | 2.218 | 1 | 0.0023 | 0.0024 | 0.0029 | 0.0036 | 0.0050 | 0.0065 | 93% |
| Zn–Cl | 2.221 | 1 | 0.0023 | 0.0024 | 0.0029 | 0.0037 | 0.0051 | 0.0066 | 95% |
| Zn–Cl | 2.232 | 1 | 0.0023 | 0.0024 | 0.0030 | 0.0038 | 0.0053 | 0.0068 | 94% |
| Zn–Cl | 2.236 | 1 | 0.0024 | 0.0025 | 0.0031 | 0.0040 | 0.0055 | 0.0072 | 94% |
| Zn–Cl | 2.239 | 1 | 0.0024 | 0.0025 | 0.0031 | 0.0040 | 0.0055 | 0.0071 | 95% |
| Zn–Cl | 2.240 | 1 | 0.0024 | 0.0025 | 0.0031 | 0.0040 | 0.0056 | 0.0072 | 94% |
| Zn–Cl | 2.240 | 1 | 0.0024 | 0.0025 | 0.0031 | 0.0040 | 0.0055 | 0.0071 | 93% |
| Zn–Cl | 2.242 | 1 | 0.0024 | 0.0025 | 0.0031 | 0.0040 | 0.0056 | 0.0072 | 93% |
| Zn–Cl | 2.252 | 1 | 0.0025 | 0.0026 | 0.0033 | 0.0042 | 0.0059 | 0.0076 | 95% |
| Zn–Cl | 2.252 | 1 | 0.0025 | 0.0026 | 0.0033 | 0.0043 | 0.0060 | 0.0078 | 92% |
| Zn–Cl | 2.261 | 1 | 0.0025 | 0.0027 | 0.0034 | 0.0044 | 0.0062 | 0.0080 | 93% |
| Zn–Cl | 2.262 | 1 | 0.0025 | 0.0027 | 0.0035 | 0.0045 | 0.0063 | 0.0082 | 93% |
| Zn–Cl | 2.311 | 1 | 0.0028 | 0.0031 | 0.0042 | 0.0056 | 0.0079 | 0.0103 | 94% |
| Zn–Cl | 2.315 | 1 | 0.0029 | 0.0032 | 0.0044 | 0.0059 | 0.0083 | 0.0109 | 91% |
| Zn–Cl | 2.330 | 1 | 0.0029 | 0.0033 | 0.0045 | 0.0060 | 0.0086 | 0.0112 | 93% |
| Zn–Cl | 2.331 | 1 | 0.0030 | 0.0033 | 0.0044 | 0.0060 | 0.0085 | 0.0111 | 93% |
| Zn–Cl | 2.369 | 1 | 0.0033 | 0.0037 | 0.0052 | 0.0071 | 0.0101 | 0.0133 | 90% |
| Zn–Cl | 2.398 | 1 | 0.0035 | 0.0042 | 0.0062 | 0.0086 | 0.0125 | 0.0164 | 88% |
| Zn–Cl | 2.405 | 1 | 0.0037 | 0.0044 | 0.0066 | 0.0092 | 0.0133 | 0.0176 | 86% |
| Zn–Cl | 2.419 | 1 | 0.0037 | 0.0044 | 0.0065 | 0.0090 | 0.0131 | 0.0172 | 90% |
| Zn–Cl | 2.420 | 1 | 0.0037 | 0.0045 | 0.0067 | 0.0094 | 0.0136 | 0.0179 | 93% |
| Cs–Cl | 3.312 | 1 | 0.0042 | 0.0070 | 0.0122 | 0.0177 | 0.0261 | 0.0346 | 72% |
| Cs–Cl | 3.403 | 1 | 0.0053 | 0.0099 | 0.0180 | 0.0264 | 0.0392 | 0.0520 | 69% |
| Cs–Cl | 3.404 | 1 | 0.0055 | 0.0095 | 0.0169 | 0.0248 | 0.0368 | 0.0489 | 74% |
| Cs–Cl | 3.410 | 1 | 0.0052 | 0.0094 | 0.0168 | 0.0246 | 0.0365 | 0.0485 | 67% |
| Cs–Cl | 3.420 | 1 | 0.0057 | 0.0102 | 0.0184 | 0.0270 | 0.0401 | 0.0533 | 78% |
| Cs–Cl | 3.421 | 1 | 0.0054 | 0.0107 | 0.0196 | 0.0288 | 0.0428 | 0.0569 | 71% |
| Cs–Cl | 3.433 | 1 | 0.0060 | 0.0104 | 0.0187 | 0.0275 | 0.0408 | 0.0543 | 74% |
| Cs–Cl | 3.437 | 1 | 0.0056 | 0.0106 | 0.0193 | 0.0283 | 0.0421 | 0.0559 | 65% |
| Cs–Cl | 3.453 | 1 | 0.0057 | 0.0103 | 0.0185 | 0.0272 | 0.0404 | 0.0537 | 61% |
| Cs–Cl | 3.462 | 1 | 0.0060 | 0.0107 | 0.0193 | 0.0284 | 0.0422 | 0.0561 | 63% |
| Cs–Cl | 3.465 | 1 | 0.0063 | 0.0112 | 0.0204 | 0.0300 | 0.0445 | 0.0592 | 64% |
| Cs–Cl | 3.467 | 1 | 0.0066 | 0.0136 | 0.0252 | 0.0372 | 0.0553 | 0.0736 | 77% |
| Cs–Cl | 3.469 | 1 | 0.0059 | 0.0106 | 0.0191 | 0.0280 | 0.0417 | 0.0554 | 65% |
| Cs–Cl | 3.483 | 1 | 0.0057 | 0.0125 | 0.0232 | 0.0342 | 0.0509 | 0.0677 | 52% |
| Cs–Cl | 3.484 | 1 | 0.0062 | 0.0116 | 0.0212 | 0.0313 | 0.0465 | 0.0618 | 62% |
| Cs–Cl | 3.487 | 1 | 0.0063 | 0.0113 | 0.0205 | 0.0302 | 0.0449 | 0.0597 | 63% |
| Cs–Cl | 3.505 | 1 | 0.0070 | 0.0139 | 0.0258 | 0.0381 | 0.0567 | 0.0755 | 76% |
| Cs–Cl | 3.510 | 1 | 0.0058 | 0.0126 | 0.0234 | 0.0345 | 0.0513 | 0.0682 | 55% |
| Cs–Cl | 3.516 | 1 | 0.0064 | 0.0128 | 0.0236 | 0.0347 | 0.0517 | 0.0688 | 64% |
| Cs–Cl | 3.518 | 1 | 0.0065 | 0.0138 | 0.0256 | 0.0378 | 0.0563 | 0.0749 | 66% |
| Cs–Cl | 3.520 | 1 | 0.0065 | 0.0132 | 0.0244 | 0.0360 | 0.0536 | 0.0713 | 62% |
| Cs–Cl | 3.523 | 1 | 0.0057 | 0.0122 | 0.0226 | 0.0333 | 0.0496 | 0.0659 | 50% |
| Cs–Cl | 3.525 | 1 | 0.0067 | 0.0134 | 0.0248 | 0.0365 | 0.0544 | 0.0724 | 55% |
| Cs–Cl | 3.536 | 1 | 0.0070 | 0.0142 | 0.0263 | 0.0388 | 0.0578 | 0.0769 | 56% |
| Cs–Cl | 3.547 | 1 | 0.0067 | 0.0128 | 0.0236 | 0.0347 | 0.0517 | 0.0688 | 54% |
| Cs–Cl | 3.557 | 1 | 0.0069 | 0.0142 | 0.0263 | 0.0388 | 0.0579 | 0.0770 | 52% |
| Cs–Cl | 3.572 | 1 | 0.0082 | 0.0204 | 0.0387 | 0.0575 | 0.0859 | 0.1143 | 64% |
| Cs–Cl | 3.582 | 1 | 0.0068 | 0.0144 | 0.0268 | 0.0397 | 0.0591 | 0.0786 | 56% |
| Cs–Cl | 3.585 | 1 | 0.0079 | 0.0186 | 0.0352 | 0.0522 | 0.0780 | 0.1038 | 61% |
| Cs–Cl | 3.604 | 1 | 0.0059 | 0.0147 | 0.0276 | 0.0409 | 0.0609 | 0.0810 | 50% |
| Cs–Cl | 3.625 | 1 | 0.0077 | 0.0168 | 0.0315 | 0.0467 | 0.0697 | 0.0927 | 48% |
| Cs–Cl | 3.629 | 1 | 0.0077 | 0.0204 | 0.0390 | 0.0579 | 0.0864 | 0.1150 | 44% |
| Cs–Cl | 3.634 | 1 | 0.0078 | 0.0171 | 0.0321 | 0.0476 | 0.0710 | 0.0944 | 41% |
| Cs–Cl | 3.638 | 1 | 0.0081 | 0.0192 | 0.0363 | 0.0538 | 0.0803 | 0.1069 | 40% |
| Cs–Cl | 3.643 | 1 | 0.0087 | 0.0203 | 0.0386 | 0.0573 | 0.0855 | 0.1138 | 41% |
| Cs–Cl | 3.646 | 1 | 0.0076 | 0.0172 | 0.0323 | 0.0479 | 0.0714 | 0.0950 | 51% |
| Cs–Cl | 3.654 | 1 | 0.0088 | 0.0213 | 0.0405 | 0.0601 | 0.0897 | 0.1195 | 34% |
| Cs–Cl | 3.665 | 1 | 0.0083 | 0.0219 | 0.0418 | 0.0620 | 0.0927 | 0.1234 | 34% |
| Cs–Cl | 3.673 | 1 | 0.0068 | 0.0193 | 0.0368 | 0.0547 | 0.0816 | 0.1086 | 37% |
| Cs–Cl | 3.681 | 1 | 0.0100 | 0.0275 | 0.0528 | 0.0787 | 0.1176 | 0.1566 | 47% |
| Cs–Cl | 3.703 | 1 | 0.0092 | 0.0286 | 0.0553 | 0.0823 | 0.1231 | 0.1639 | 24% |
| Cs–Cl | 3.720 | 1 | 0.0092 | 0.0233 | 0.0446 | 0.0663 | 0.0991 | 0.1319 | 42% |
| Cs–Cl | 3.767 | 1 | 0.0096 | 0.0254 | 0.0488 | 0.0725 | 0.1084 | 0.1444 | 18% |
| Cs–Cl | 3.775 | 1 | 0.0099 | 0.0263 | 0.0504 | 0.0750 | 0.1122 | 0.1494 | 23% |
| Cs–Cl | 3.796 | 1 | 0.0097 | 0.0262 | 0.0504 | 0.0750 | 0.1121 | 0.1493 | 15% |
| Cs–Cl | 3.811 | 1 | 0.0118 | 0.0353 | 0.0684 | 0.1020 | 0.1526 | 0.2033 | 14% |
| Cs–Cl | 3.819 | 1 | 0.0116 | 0.0345 | 0.0669 | 0.0998 | 0.1493 | 0.1988 | 24% |
| Cs–Cl | 3.901 | 1 | 0.0080 | 0.0229 | 0.0439 | 0.0653 | 0.0976 | 0.1300 | 25% |
| Cs–Cl | 3.937 | 1 | 0.0101 | 0.0348 | 0.0677 | 0.1010 | 0.1512 | 0.2014 | 5% |
| Cs–Cl | 3.977 | 1 | 0.0174 | 0.0605 | 0.1189 | 0.1778 | 0.2663 | 0.3548 | 13% |
| Cs–Cl | 4.016 | 1 | 0.0154 | 0.0544 | 0.1068 | 0.1596 | 0.2390 | 0.3185 | 11% |
| Cs–Cl | 4.052 | 1 | 0.0337 | 0.1479 | 0.2939 | 0.4403 | 0.6601 | 0.8799 | −42% |
| Cs–Cl | 4.107 | 1 | 0.0156 | 0.0576 | 0.1132 | 0.1692 | 0.2535 | 0.3378 | 3% |
| Cs–Cl | 4.185 | 1 | 0.0346 | 0.1464 | 0.2907 | 0.4355 | 0.6528 | 0.8702 | −35% |
| Cs–Cl | 4.260 | 1 | 0.0135 | 0.0465 | 0.0909 | 0.1358 | 0.2033 | 0.2709 | 5% |
| Cs–Cl | 4.332 | 1 | 0.0086 | 0.0255 | 0.0491 | 0.0731 | 0.1093 | 0.1455 | 16% |
| Cs–Cl | 4.354 | 1 | 0.0392 | 0.1698 | 0.3375 | 0.5057 | 0.7581 | 1.0106 | −18% |
| Cs–Cl | 4.411 | 1 | 0.0090 | 0.0252 | 0.0485 | 0.0722 | 0.1079 | 0.1436 | 18% |
| Au–Cl | 2.259 | 1 | 0.0016 | 0.0016 | 0.0019 | 0.0024 | 0.0033 | 0.0042 | 98% |
| Au–Cl | 2.263 | 1 | 0.0016 | 0.0017 | 0.0020 | 0.0025 | 0.0034 | 0.0043 | 98% |
| Au–Cl | 2.273 | 1 | 0.0017 | 0.0017 | 0.0021 | 0.0026 | 0.0035 | 0.0045 | 97% |
| Au–Cl | 2.277 | 1 | 0.0017 | 0.0018 | 0.0021 | 0.0027 | 0.0037 | 0.0047 | 97% |
| Au–Cl | 2.277 | 1 | 0.0017 | 0.0017 | 0.0021 | 0.0027 | 0.0036 | 0.0047 | 97% |
| Au–Cl | 2.284 | 1 | 0.0017 | 0.0018 | 0.0022 | 0.0027 | 0.0037 | 0.0048 | 98% |
| Au–Cl | 2.291 | 1 | 0.0018 | 0.0018 | 0.0022 | 0.0029 | 0.0039 | 0.0051 | 97% |
| Au–Cl | 2.307 | 1 | 0.0018 | 0.0019 | 0.0024 | 0.0030 | 0.0042 | 0.0054 | 98% |
| Tl–Cl | 3.276 | 1 | 0.0083 | 0.0216 | 0.0414 | 0.0616 | 0.0921 | 0.1226 | 61% |
| Tl–Cl | 3.284 | 1 | 0.0079 | 0.0189 | 0.0360 | 0.0534 | 0.0797 | 0.1061 | 48% |
| Tl–Cl | 3.313 | 1 | 0.0064 | 0.0155 | 0.0293 | 0.0434 | 0.0647 | 0.0861 | 44% |
| Tl–Cl | 3.413 | 1 | 0.0087 | 0.0234 | 0.0449 | 0.0669 | 0.0999 | 0.1331 | 47% |
| Tl–Cl | 3.415 | 1 | 0.0079 | 0.0217 | 0.0416 | 0.0619 | 0.0925 | 0.1232 | 26% |
| Tl–Cl | 3.433 | 1 | 0.0100 | 0.0293 | 0.0567 | 0.0845 | 0.1263 | 0.1683 | 28% |
| Tl–Cl | 3.460 | 1 | 0.0114 | 0.0371 | 0.0724 | 0.1080 | 0.1617 | 0.2154 | 20% |
| Tl–Cl | 3.636 | 1 | 0.0118 | 0.0401 | 0.0784 | 0.1171 | 0.1753 | 0.2336 | −1% |
| K–Au | 3.641 | 1 | 0.0061 | 0.0135 | 0.0252 | 0.0373 | 0.0557 | 0.0741 | 46% |
| K–Au | 4.370 | 1 | 0.0078 | 0.0212 | 0.0407 | 0.0605 | 0.0904 | 0.1204 | 28% |
| Cs–Zn | 4.088 | 1 | 0.0056 | 0.0145 | 0.0277 | 0.0412 | 0.0616 | 0.0820 | 49% |
| Cs–Zn | 4.157 | 1 | 0.0049 | 0.0116 | 0.0219 | 0.0324 | 0.0484 | 0.0644 | 50% |
| Cs–Zn | 4.169 | 1 | 0.0053 | 0.0129 | 0.0245 | 0.0364 | 0.0544 | 0.0724 | 51% |
| Cs–Zn | 4.202 | 1 | 0.0049 | 0.0117 | 0.0222 | 0.0329 | 0.0491 | 0.0654 | 60% |
| Cs–Zn | 4.202 | 1 | 0.0145 | 0.0584 | 0.1156 | 0.1730 | 0.2593 | 0.3456 | 10% |
| Cs–Zn | 4.214 | 1 | 0.0046 | 0.0101 | 0.0190 | 0.0281 | 0.0418 | 0.0557 | 61% |
| Cs–Zn | 4.220 | 1 | 0.0058 | 0.0158 | 0.0303 | 0.0451 | 0.0674 | 0.0897 | 37% |
| Cs–Zn | 4.306 | 1 | 0.0054 | 0.0139 | 0.0264 | 0.0393 | 0.0587 | 0.0781 | 47% |
| Cs–Zn | 4.313 | 1 | 0.0055 | 0.0145 | 0.0278 | 0.0414 | 0.0618 | 0.0823 | 60% |
| Cs–Zn | 4.336 | 1 | 0.0062 | 0.0177 | 0.0342 | 0.0509 | 0.0762 | 0.1014 | 41% |
| Cs–Zn | 4.343 | 1 | 0.0058 | 0.0155 | 0.0298 | 0.0443 | 0.0662 | 0.0881 | 50% |
| Cs–Zn | 4.387 | 1 | 0.0082 | 0.0271 | 0.0529 | 0.0790 | 0.1182 | 0.1575 | 44% |
| Cs–Zn | 4.438 | 1 | 0.0069 | 0.0218 | 0.0425 | 0.0633 | 0.0947 | 0.1262 | 21% |
| Cs–Zn | 4.554 | 1 | 0.0054 | 0.0139 | 0.0265 | 0.0393 | 0.0588 | 0.0782 | 40% |
| Cs–Zn | 4.562 | 1 | 0.0081 | 0.0272 | 0.0532 | 0.0794 | 0.1189 | 0.1584 | 15% |
| Cs–Zn | 4.649 | 1 | 0.0116 | 0.0442 | 0.0872 | 0.1304 | 0.1953 | 0.2603 | 23% |
| Cs–Zn | 4.788 | 1 | 0.0055 | 0.0144 | 0.0276 | 0.0410 | 0.0613 | 0.0816 | 32% |
| Cs–Zn | 4.825 | 1 | 0.0061 | 0.0168 | 0.0324 | 0.0482 | 0.0721 | 0.0960 | 34% |
| Cs–Zn | 4.853 | 1 | 0.0071 | 0.0218 | 0.0423 | 0.0630 | 0.0943 | 0.1256 | 40% |
| Cs–Zn | 4.872 | 1 | 0.0086 | 0.0293 | 0.0573 | 0.0856 | 0.1281 | 0.1707 | 31% |
| Cs–Au | 3.737 | 1 | 0.0049 | 0.0149 | 0.0291 | 0.0435 | 0.0651 | 0.0867 | 41% |
| Cs–Au | 3.833 | 1 | 0.0051 | 0.0160 | 0.0312 | 0.0466 | 0.0698 | 0.0930 | 37% |
| Cs–Au | 3.951 | 1 | 0.0055 | 0.0177 | 0.0347 | 0.0518 | 0.0775 | 0.1033 | 46% |
| Cs–Au | 4.245 | 1 | 0.0085 | 0.0324 | 0.0640 | 0.0958 | 0.1436 | 0.1914 | 26% |
| Cs–Au | 4.293 | 1 | 0.0056 | 0.0179 | 0.0351 | 0.0524 | 0.0785 | 0.1046 | 36% |
| Tl–Au | 3.202 | 1 | 0.0040 | 0.0123 | 0.0239 | 0.0357 | 0.0535 | 0.0713 | 60% |

Where a shell is narrow, a measurement sees its thermal σ² and the static variance of its lengths added together. By kind, and split at any gap of over 0.2 Å, these are:

| Pair | Contacts in the primitive cell | Mean length (Å) | Static variance (Å²) | Thermal σ² at 20 K (Å²) | At 300 K | Range of lengths (Å) | Range of σ² at 300 K |
| --- | --- | --- | --- | --- | --- | --- | --- |
| K–Cl | 8 | 3.215 | 0.0070 | 0.0078 | 0.0371 | 3.072 to 3.336 | 0.0201 to 0.0529 |
| Zn–Cl | 24 | 2.284 | 0.0050 | 0.0027 | 0.0052 | 2.202 to 2.420 | 0.0034 to 0.0094 |
| Cs–Cl | 58 | 3.673 | 0.0683 | 0.0094 | 0.0772 | 3.312 to 4.411 | 0.0177 to 0.5057 |
| Au–Cl | 8 | 2.279 | 0.0002 | 0.0017 | 0.0027 | 2.259 to 2.307 | 0.0024 to 0.0030 |
| Tl–Cl | 8 | 3.404 | 0.0121 | 0.0090 | 0.0746 | 3.276 to 3.636 | 0.0434 to 0.1171 |
| K–Au from 3.64 Å | 1 | 3.641 | 0.0000 | 0.0061 | 0.0373 | 3.641 to 3.641 | 0.0373 to 0.0373 |
| K–Au from 4.37 Å | 1 | 4.370 | 0.0000 | 0.0078 | 0.0605 | 4.370 to 4.370 | 0.0605 to 0.0605 |
| Cs–Zn | 20 | 4.424 | 0.0620 | 0.0068 | 0.0597 | 4.088 to 4.872 | 0.0281 to 0.1730 |
| Cs–Au from 3.74 Å | 3 | 3.840 | 0.0077 | 0.0052 | 0.0473 | 3.737 to 3.951 | 0.0435 to 0.0518 |
| Cs–Au from 4.25 Å | 2 | 4.269 | 0.0006 | 0.0071 | 0.0741 | 4.245 to 4.293 | 0.0524 to 0.0958 |
| Tl–Au | 1 | 3.202 | 0.0000 | 0.0040 | 0.0357 | 3.202 to 3.202 | 0.0357 to 0.0357 |

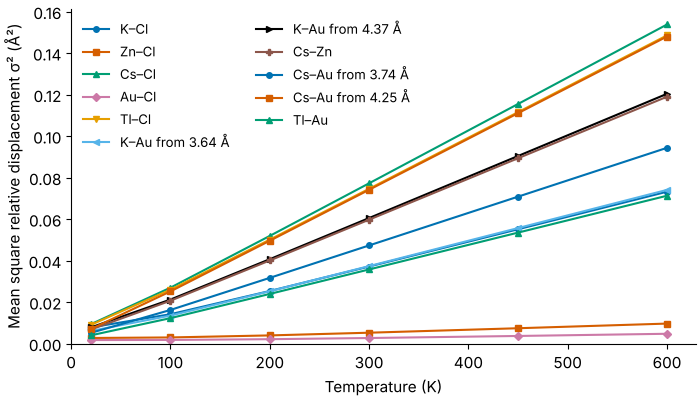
The mean σ² of each kind of near contact in S25. A stiff bond has a small value that rises slowly.

#### Pair distribution

Every pair within 13.5 Å adds a Gaussian of variance σ² at its distance. With ρᵢⱼ(r) the pairs of two elements per Å and per atom, each counted from both of its atoms, ρ the atoms per Å³ and w an element's weight, G(r) = Σ wᵢ·wⱼ·ρᵢⱼ(r)/(⟨w⟩²·r) − 4πr·ρ. Here ρ = 1/29.761. For X-rays w is taken as the atomic number, and for neutrons it is the natural element's scattering length in pymatgen's table. At 300 K, in 1/Å²:

| r (Å) | X-rays | neutrons |
| --- | --- | --- |
| 1.20 | −0.51 | −0.51 |
| 1.30 | −0.55 | −0.55 |
| 1.40 | −0.59 | −0.59 |
| 1.50 | −0.63 | −0.63 |
| 1.60 | −0.68 | −0.68 |
| 1.70 | −0.72 | −0.72 |
| 1.80 | −0.76 | −0.76 |
| 1.90 | −0.80 | −0.80 |
| 2.00 | −0.84 | −0.84 |
| 2.10 | −0.75 | −0.67 |
| 2.20 | 0.64 | 1.17 |
| 2.30 | 1.43 | 1.77 |
| 2.40 | −0.51 | −0.29 |
| 2.50 | −0.92 | −0.84 |
| 2.60 | −1.06 | −1.05 |
| 2.70 | −1.09 | −1.11 |
| 2.80 | −1.05 | −1.11 |
| 2.90 | −0.93 | −1.06 |
| 3.00 | −0.69 | −0.91 |
| 3.10 | −0.32 | −0.63 |
| 3.20 | 0.17 | −0.18 |
| 3.30 | 0.66 | 0.44 |
| 3.40 | 0.99 | 1.11 |
| 3.50 | 1.07 | 1.65 |
| 3.60 | 0.96 | 1.97 |
| 3.70 | 0.75 | 1.96 |
| 3.80 | 0.51 | 1.55 |
| 3.90 | 0.27 | 0.91 |
| 4.00 | 0.10 | 0.33 |
| 4.10 | 0.03 | −0.02 |
| 4.20 | 0.02 | −0.22 |
| 4.30 | 0.00 | −0.34 |
| 4.40 | −0.05 | −0.42 |
| 4.50 | −0.06 | −0.29 |
| 4.60 | −0.10 | −0.36 |
| 4.70 | −0.17 | −0.61 |
| 4.80 | −0.17 | −0.63 |
| 4.90 | −0.13 | −0.58 |
| 5.00 | −0.04 | −0.51 |
| 5.10 | 0.07 | −0.42 |
| 5.20 | 0.17 | −0.33 |
| 5.30 | 0.22 | −0.27 |
| 5.40 | 0.20 | −0.26 |
| 5.50 | 0.10 | −0.27 |
| 5.60 | −0.03 | −0.28 |
| 5.70 | −0.15 | −0.27 |
| 5.80 | −0.21 | −0.23 |
| 5.90 | −0.22 | −0.17 |
| 6.00 | −0.19 | −0.08 |
| 6.10 | −0.14 | 0.03 |
| 6.20 | −0.11 | 0.13 |
| 6.30 | −0.08 | 0.23 |
| 6.40 | −0.06 | 0.30 |
| 6.50 | −0.03 | 0.35 |
| 6.60 | −0.01 | 0.37 |
| 6.70 | 0.01 | 0.39 |
| 6.80 | 0.04 | 0.42 |
| 6.90 | 0.09 | 0.48 |
| 7.00 | 0.16 | 0.55 |
| 7.10 | 0.20 | 0.61 |
| 7.20 | 0.19 | 0.59 |
| 7.30 | 0.10 | 0.48 |
| 7.40 | −0.05 | 0.30 |
| 7.50 | −0.21 | 0.09 |
| 7.60 | −0.34 | −0.10 |
| 7.70 | −0.39 | −0.24 |
| 7.80 | −0.39 | −0.32 |
| 7.90 | −0.34 | −0.36 |
| 8.00 | −0.26 | −0.38 |

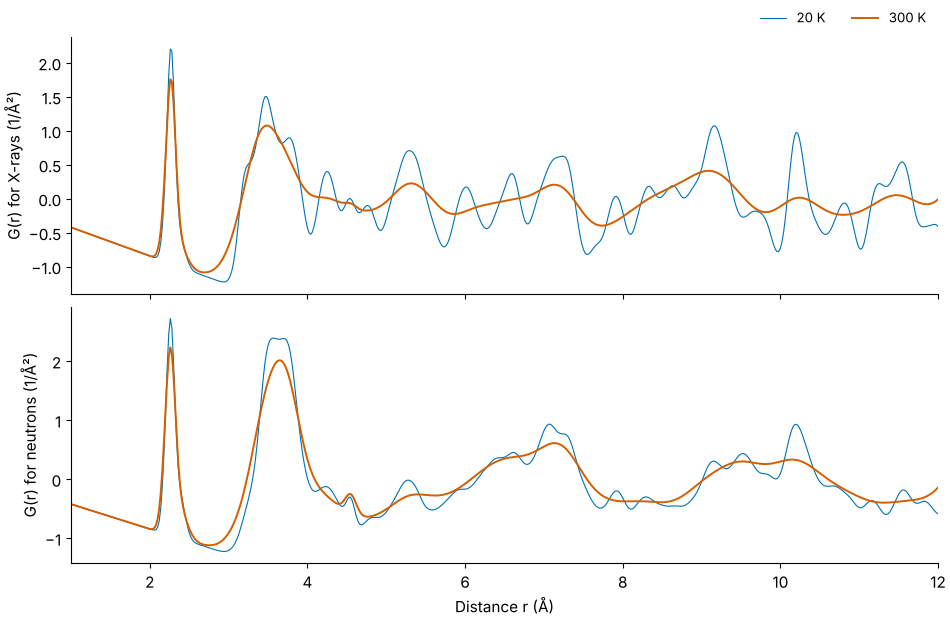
The reduced pair distribution function of S25 at 20 and 300 K, weighted for X-rays and for neutrons. The peaks' widths come from harmonic vibration alone, with no instrument's blur.

#### Kinetic energies and isotopes

An atom's kinetic energy K is half of its share of every mode's energy, and its mean force constant is its mass times its mean square angular frequency. K exceeds the classical 3kT/2 by an amount that, when hot, goes as the force constant over the mass, so among one element's sites the stiffest draws the heavy isotopes most. Modes too soft to count elsewhere are given their classical energy here. For a nominal isotope one unit heavier than the element's mean mass m, whether or not it has one, ln β = (K/kT − 3/2)/(m + 1), to first order in the mass. For the first site below at 300 K that is (41.109/25.852 − 1.5)/(35.45 + 1) = 2.47×10⁻³. Between two phases at equilibrium the difference of their 1000 ln β is the vibrational part of the fractionation, per thousand. In the heaviest elements the nucleus's size matters more.

| Element | Atoms | Nearest neighbour (Å) | K at 20 K (meV) | K at 300 K | K at 600 K | Force constant (N/m) | 1000 ln β at 300 K | At 600 K |
| --- | --- | --- | --- | --- | --- | --- | --- | --- |
| Cl | 1 | 2.242 | 14.317 | 41.109 | 78.746 | 67 | 2.47 | 0.63 |
| Cl | 1 | 2.252 | 14.057 | 41.046 | 78.713 | 65 | 2.41 | 0.61 |
| Cl | 1 | 2.273 | 18.304 | 42.370 | 79.397 | 104 | 3.81 | 0.98 |
| Cl | 1 | 2.202 | 14.409 | 41.320 | 78.860 | 74 | 2.70 | 0.69 |
| Cl | 1 | 2.232 | 14.028 | 41.130 | 78.759 | 68 | 2.50 | 0.64 |
| Cl | 1 | 2.240 | 13.272 | 40.941 | 78.661 | 63 | 2.30 | 0.59 |
| Cl | 1 | 2.236 | 13.723 | 41.003 | 78.692 | 64 | 2.36 | 0.60 |
| Cl | 1 | 2.218 | 14.083 | 41.117 | 78.752 | 68 | 2.48 | 0.63 |
| Cl | 1 | 2.277 | 17.762 | 42.254 | 79.337 | 101 | 3.69 | 0.95 |
| Cl | 1 | 2.261 | 14.365 | 41.047 | 78.711 | 65 | 2.41 | 0.61 |
| Cl | 1 | 2.205 | 13.442 | 41.123 | 78.759 | 68 | 2.49 | 0.64 |
| Cl | 1 | 2.291 | 18.097 | 42.215 | 79.314 | 100 | 3.65 | 0.93 |
| Cl | 1 | 2.307 | 17.890 | 42.266 | 79.339 | 101 | 3.70 | 0.95 |
| Cl | 1 | 2.284 | 18.675 | 42.509 | 79.467 | 108 | 3.96 | 1.01 |
| Cl | 1 | 2.311 | 15.711 | 41.597 | 78.993 | 81 | 2.99 | 0.76 |
| Cl | 1 | 2.262 | 13.448 | 40.843 | 78.607 | 59 | 2.19 | 0.56 |
| Cl | 1 | 2.210 | 14.870 | 41.376 | 78.887 | 75 | 2.76 | 0.71 |
| Cl | 1 | 2.263 | 17.479 | 42.340 | 79.386 | 104 | 3.78 | 0.97 |
| Cl | 1 | 2.221 | 12.493 | 40.896 | 78.641 | 61 | 2.25 | 0.58 |
| Cl | 1 | 2.252 | 13.583 | 40.879 | 78.626 | 61 | 2.23 | 0.57 |
| Cl | 1 | 2.240 | 14.690 | 41.254 | 78.820 | 72 | 2.63 | 0.67 |
| Cl | 1 | 2.259 | 15.509 | 41.839 | 79.133 | 90 | 3.25 | 0.84 |
| Cl | 1 | 2.277 | 18.408 | 42.429 | 79.427 | 106 | 3.87 | 0.99 |
| Cl | 1 | 2.239 | 14.234 | 41.110 | 78.746 | 67 | 2.48 | 0.63 |
| K | 1 | 3.072 | 10.086 | 39.736 | 78.037 | 30 | 0.92 | 0.23 |
| Zn | 1 | 2.240 | 14.298 | 41.272 | 78.831 | 133 | 1.45 | 0.37 |
| Zn | 1 | 2.232 | 14.494 | 41.373 | 78.884 | 139 | 1.51 | 0.39 |
| Zn | 1 | 2.202 | 14.229 | 41.312 | 78.855 | 136 | 1.48 | 0.38 |
| Zn | 1 | 2.210 | 14.217 | 41.290 | 78.843 | 134 | 1.46 | 0.37 |
| Zn | 1 | 2.221 | 14.395 | 41.300 | 78.845 | 135 | 1.47 | 0.38 |
| Zn | 1 | 2.240 | 14.394 | 41.250 | 78.818 | 132 | 1.44 | 0.37 |
| Cs | 1 | 3.403 | 5.251 | 39.027 | 77.681 | 26 | 0.07 | 0.02 |
| Cs | 1 | 3.404 | 4.915 | 39.002 | 77.668 | 24 | 0.06 | 0.02 |
| Cs | 1 | 3.462 | 4.815 | 38.983 | 77.659 | 22 | 0.06 | 0.01 |
| Cs | 1 | 3.465 | 4.817 | 38.974 | 77.654 | 21 | 0.06 | 0.01 |
| Cs | 1 | 3.312 | 5.493 | 39.053 | 77.694 | 29 | 0.08 | 0.02 |
| Cs | 1 | 3.437 | 5.511 | 39.053 | 77.694 | 29 | 0.08 | 0.02 |
| Au | 1 | 2.273 | 6.987 | 39.656 | 78.007 | 142 | 0.17 | 0.04 |
| Au | 1 | 2.263 | 7.010 | 39.666 | 78.012 | 144 | 0.17 | 0.04 |
| Au | 1 | 2.259 | 7.040 | 39.670 | 78.014 | 144 | 0.17 | 0.04 |
| Au | 1 | 2.277 | 6.976 | 39.633 | 77.995 | 138 | 0.17 | 0.04 |
| Tl | 1 | 3.202 | 3.913 | 38.888 | 77.611 | 18 | 0.02 | 0.01 |

### Limits

As a test, six supercells were drawn from the harmonic phonons' own distribution of displacements, with zero-point motion. This is the rms force that the harmonic constants miss in them, as a share of the whole, at the first of 100, 300 and 600 K where it passes 40%. A large share need not shift an element's mean frequency much.

| T (K) | All atoms of S25 | Cl | K | Zn | Cs | Au | Tl |
| --- | --- | --- | --- | --- | --- | --- | --- |
| 100 | 24% | 24% | 30% | 25% | 32% | 18% | 42% |
| 300 | 43% | 45% | 52% | 36% | 61% | 33% | 54% |

The motion is harmonic, so the peaks are symmetric. These values have no error bar of their own. With the force constants interpolated between the supercell's own wave vectors, S25 has imaginary modes down to 0.17i THz, which are left out of any sum that meets them. At q = (1/2, 0, 1/2) in the conventional cell's reciprocal axes, interpolation gives 0.17i THz, and a supercell that holds that wave vector gives 0.31 THz. So that mode is an artefact of the interpolation. In S25 43% of the rms force at 300 K isn't harmonic, so its values at that temperature and above are rough. For Tl in S25 42% of the rms force isn't harmonic at 100 K, so that element's motion is rough from there. No separate long-range electric term is added to the phonons, so the splitting of longitudinal from transverse optical modes is missing at Γ and rough near it. The Cs–Cl shell has no clear end, as the next distance after 4.411 Å is 4.568 Å. The Cs–Zn shell has no clear end, as the next distance after 4.872 Å is 5.065 Å. A shell ends at the widest gap in its distances that begins within 1.35 times the shortest. For loose contacts a small change of structure can move that end far, so their counts and means can't be compared between polymorphs. The Tl–Cl contacts stop at 3.636 Å, and the next is at 4.332 Å.

## Optical properties of Cs6KTlZn6Au4Cl24 in polymorph S25

It is one ordered structure, in space group P1.

#### Set-up

The cell has 42 atoms, and these vectors in Å, which fix the axes x, y and z and all fractional coordinates: a₁ = (10.1757, 0.0115, -0.0030); a₂ = (-3.1623, 11.9375, 0.0086); a₃ = (-4.8366, -5.1672, 10.2686). The ground state is that of r²SCAN+rVV10 in VASP, at 600 eV on a 3×2×3 mesh, with 394 valence electrons.

```
       N       E                     dE             d eps       ncg     rms          rms(c)
DAV:   1    -0.668312864272E+03   -0.66831E+03   -0.89728E+00  7170   0.154E+01    0.872E+00
DAV:   2    -0.668271145970E+03    0.41718E-01   -0.88964E-01  8145   0.132E+01    0.571E+00
DAV:   3    -0.668258835109E+03    0.12311E-01   -0.17167E-01  8760   0.522E+00    0.138E+00
DAV:   4    -0.668264979843E+03   -0.61447E-02   -0.79610E-02  8340   0.148E+00    0.616E-01
DAV:   5    -0.668261766722E+03    0.32131E-02   -0.95996E-03  8595   0.887E-01    0.367E-01
DAV:   6    -0.668261983122E+03   -0.21640E-03   -0.48354E-03  8430   0.371E-01    0.200E-01
DAV:   7    -0.668262045345E+03   -0.62222E-04   -0.98374E-04  8460   0.292E-01    0.645E-02
DAV:   8    -0.668262023861E+03    0.21484E-04   -0.28327E-04  8265   0.133E-01    0.552E-02
DAV:   9    -0.668261993369E+03    0.30492E-04   -0.27366E-05  4380   0.546E-02    0.284E-02
DAV:  10    -0.668261979292E+03    0.14077E-04   -0.19496E-04  6045   0.857E-02    0.179E-02
DAV:  11    -0.668261981265E+03   -0.19726E-05   -0.47694E-05  4785   0.444E-02
   1 F= -.66826198E+03 E0= -.66826198E+03  d E =-.476795E-45
```

Its density was then held while many empty bands were found on other meshes. ε₂ is the sum of the squared dipoles of all the vertical transitions at each energy, integrated by tetrahedra, and ε₁ follows from it by the Kramers–Kronig relation. This treats electrons and holes as independent, so it has no excitons, no local fields and no transitions that need a phonon. These are the optical run's main settings.

```
ENCUT = 600
NBANDS = 541
ISMEAR = -5
SIGMA = 0.03
METAGGA = R2SCAN
LUSE_VDW = True
BPARAM = 11.95
CPARAM = 0.0093
ICHARG = 11
LOPTICS = True
OMEGAMAX = 120
NEDOS = 12001
CSHIFT = 1e-06
```

#### Convergence

On the 2×2×2 mesh VASP's real part begins with the static tensor:

```
  frequency dependent      REAL DIELECTRIC FUNCTION (independent particle, no local field effects) density-density
     E(ev)        X           Y           Z          XY          YZ          ZX
    0.000000    3.257947    3.193013    3.246594   -0.046753   -0.013605   -0.023573
```

On the 3×2×2 mesh VASP's real part begins with the static tensor:

```
  frequency dependent      REAL DIELECTRIC FUNCTION (independent particle, no local field effects) density-density
     E(ev)        X           Y           Z          XY          YZ          ZX
    0.000000    3.265126    3.200080    3.252989   -0.047367   -0.013206   -0.023464
```

| Mesh | Distinct points | Bands | Complete to (eV) | Least direct gap (eV) | ε₁(0) along x | Along y | Along z | Mean |
| --- | --- | --- | --- | --- | --- | --- | --- | --- |
| 2×2×2 | 8 | 600 | 25.12 | 3.786 | 3.258 | 3.193 | 3.247 | 3.233 |
| 3×2×2 | 8 | 600 | 25.14 | 3.786 | 3.265 | 3.200 | 3.253 | 3.239 |

A run is complete up to its top band's lowest level, measured from the valence top. VASP rounds the number of bands up to suit its processors, so two meshes can have unlike numbers. The finer mesh is the one used from here on. As a check, the static limit was also summed directly from the dipoles at the mesh's points, as ε = 1 + (8π e²/V) Σ w r²/ΔE, where r² is the squared dipole as a mean over x, y and z, with e² = 14.400 eV Å, V = 1247.94 Å³ and w each point's weight with its spins. That gives 3.231, against 3.239 from VASP. Up to 23 eV, where both runs are complete, this sum is 3.192 on the coarser mesh and 3.192 on the finer. The table shows how this sum and the oscillator strengths build up with the transitions' energy.

| Up to (eV) | ε₁(0) so far | Electrons' worth of strength |
| --- | --- | --- |
| 4 | 1.005 | 0.06 |
| 5 | 1.076 | 1.46 |
| 6 | 1.270 | 6.90 |
| 7 | 1.533 | 17.02 |
| 8 | 1.781 | 29.59 |
| 9 | 2.016 | 44.94 |
| 10 | 2.228 | 62.20 |
| 11 | 2.405 | 79.85 |
| 12 | 2.553 | 97.48 |
| 14 | 2.788 | 133.56 |
| 16 | 2.987 | 173.75 |
| 18 | 3.084 | 198.88 |
| 20 | 3.140 | 216.96 |
| 22 | 3.178 | 231.99 |
| 24 | 3.202 | 243.38 |
| 26 | 3.216 | 251.57 |
| 28 | 3.223 | 256.10 |
| 30 | 3.227 | 258.71 |
| all | 3.231 | 266.21 |

A complete set of bands would give about the cell's 394 electrons, so 128 are missing, all in transitions above 25.14 eV. One electron's strength at the energy ΔE adds (4π e² ħ²/mV)/ΔE² = 1.10 eV²/ΔE² to the static permittivity. So the permittivity here is too low, by at most 128 × 1.10/25.14² = 0.22, and by less as far as those transitions lie higher.

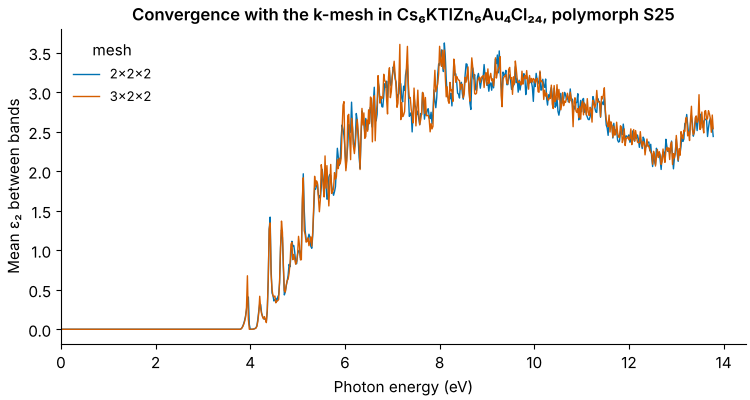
The mean ε₂ of transitions between bands on each k-mesh, as calculated, with no shift and no further smoothing.

#### The gap

The band edges were sought on the finer mesh and in a further run at the held density, at Γ and at the band edges' own points. These are VASP's levels in eV round the gap, where the edges and the least direct gap lie.

```
 k-point     2 :      -0.3333    0.5000    0.3333
  band No.  band energies     occupation
    196       0.2654      2.00000
    197       0.5270      2.00000
    198       4.4741      0.00000
    199       4.7586      0.00000
 k-point     1 :       0.0000    0.0000    0.0000
  band No.  band energies     occupation
    196       0.2346      2.00000
    197       0.4860      2.00000
    198       4.2721      0.00000
    199       4.8677      0.00000
```

So r²SCAN+rVV10 has the valence top at (-0.333, 0.5, 0.333) and the conduction bottom at Γ, and its gap is 4.2721 − 0.5270 = 3.745 eV. The least direct gap is 3.786 eV, at Γ.

A semilocal functional tends to make gaps too narrow, so the levels were calculated again in the hybrid HSE06. A gap needs fewer k-points than a spectrum does. It was run at 500 eV on a 2×2×2 mesh, with the band edges' own points added at no weight where the mesh lacks them. r²SCAN was run first with the same settings and no rVV10, to give the starting orbitals and a gap to compare with.

```
 k-point     8 :       0.5000    0.5000    0.5000
  band No.  band energies     occupation
    196       0.2888      2.00000
    197       0.5480      2.00000
    198       4.5407      0.00000
    199       4.8069      0.00000
 k-point     1 :       0.0000    0.0000    0.0000
  band No.  band energies     occupation
    196       0.2499      2.00000
    197       0.5025      2.00000
    198       4.3253      0.00000
    199       4.9135      0.00000
```

Its gap is 4.3253 − 0.5480 = 3.777 eV, and its least direct gap among these few points 3.823 eV. The hybrid then took these settings and cycles.

```
ENCUT = 500
NBANDS = 220
GGA = PE
LHFCALC = True
HFSCREEN = 0.20787
PRECFOCK = Fast
```

```
       N       E                     dE             d eps       ncg     rms          rms(c)
DAV:   1    -0.154659911854E+03   -0.15466E+03   -0.54092E+00  6840   0.394E+01    0.297E+01
DAV:   2    -0.154799027154E+03   -0.13912E+00   -0.12522E+00  6610   0.463E+00    0.264E+01
DAV:   3    -0.154796064383E+03    0.29628E-02   -0.92547E-02  7660   0.288E+00    0.209E+01
DAV:   4    -0.154793150398E+03    0.29140E-02   -0.17073E-02  5130   0.142E+00    0.158E+01
DAV:   5    -0.154792518205E+03    0.63219E-03   -0.74517E-03  4060   0.540E-01    0.122E+01
DAV:   6    -0.154792592089E+03   -0.73885E-04   -0.31391E-03  3530   0.242E-01    0.923E+00
DAV:   7    -0.154792689910E+03   -0.97821E-04   -0.81323E-04  2790   0.203E-01
   1 F= -.15479269E+03 E0= -.15479269E+03  d E =-.107143E-31
```

These are its levels at every point that was run.

```
 k-point     1 :       0.0000    0.0000    0.0000
  band No.  band energies     occupation
    196      -0.2879      2.00000
    197       0.0231      2.00000
    198       4.6945      0.00000
    199       5.2201      0.00000
 k-point     2 :       0.5000    0.0000    0.0000
  band No.  band energies     occupation
    196      -0.2569      2.00000
    197       0.0681      2.00000
    198       4.9647      0.00000
    199       5.1884      0.00000
 k-point     3 :       0.0000    0.5000    0.0000
  band No.  band energies     occupation
    196      -0.2724      2.00000
    197       0.0485      2.00000
    198       4.8277      0.00000
    199       5.2018      0.00000
 k-point     4 :       0.5000    0.5000    0.0000
  band No.  band energies     occupation
    196      -0.2522      2.00000
    197       0.0771      2.00000
    198       4.9560      0.00000
    199       5.1436      0.00000
 k-point     5 :       0.0000    0.0000    0.5000
  band No.  band energies     occupation
    196      -0.2663      2.00000
    197       0.0463      2.00000
    198       4.8936      0.00000
    199       5.1230      0.00000
 k-point     6 :       0.5000    0.0000    0.5000
  band No.  band energies     occupation
    196      -0.2551      2.00000
    197       0.0713      2.00000
    198       4.9213      0.00000
    199       5.1697      0.00000
 k-point     7 :       0.0000    0.5000    0.5000
  band No.  band energies     occupation
    196      -0.2767      2.00000
    197       0.0332      2.00000
    198       4.8857      0.00000
    199       5.0522      0.00000
 k-point     8 :       0.5000    0.5000    0.5000
  band No.  band energies     occupation
    196      -0.2476      2.00000
    197       0.0793      2.00000
    198       4.9688      0.00000
    199       5.2014      0.00000
 k-point     9 :      -0.3333    0.5000    0.3333
  band No.  band energies     occupation
    196      -0.2558      2.00000
    197       0.0719      2.00000
    198       4.9339      0.00000
    199       5.1934      0.00000
```

The valence top lies at (0.5, 0.5, 0.5) and the conduction bottom at Γ, so the gap is 4.6945 − 0.0793 = 4.615 eV. Among these points the least direct gap is 4.671 eV, at Γ. At the same settings the hybrid thus changes the gap by +0.838 eV. Those settings, with no rVV10, a lower cutoff and fewer points, take the gap from r²SCAN+rVV10's 3.745 to 3.777 eV, which no error bar here covers. Against the gap of the spectrum's own bands, HSE06's lies 4.6152 − 3.7451 = 0.8701 eV higher. Moving all their empty levels up by that puts their least direct gap at 3.786 + 0.870 = 4.66 eV.

For an error bar both were run again on a 1×1×1 mesh. First r²SCAN, then HSE06:

```
 k-point     2 :      -0.3333    0.5000    0.3333
  band No.  band energies     occupation
    196       0.2777      2.00000
    197       0.5395      2.00000
    198       4.5114      0.00000
    199       4.8021      0.00000
 k-point     1 :       0.0000    0.0000    0.0000
  band No.  band energies     occupation
    196       0.2471      2.00000
    197       0.4996      2.00000
    198       4.3221      0.00000
    199       4.9110      0.00000
```

```
 k-point     2 :      -0.3333    0.5000    0.3333
  band No.  band energies     occupation
    196      -0.2547      2.00000
    197       0.0733      2.00000
    198       4.9307      0.00000
    199       5.1904      0.00000
 k-point     1 :       0.0000    0.0000    0.0000
  band No.  band energies     occupation
    196      -0.2921      2.00000
    197       0.0173      2.00000
    198       4.6985      0.00000
    199       5.2229      0.00000
```

Here the gaps are 4.3221 − 0.5395 = 3.783 eV and 4.6985 − 0.0733 = 4.625 eV, so the hybrid's change is +0.843 eV. HSE06's gaps on the two meshes differ by |4.6152 − 4.6252| = 0.0100 eV.

Heavy atoms' orbitals make up part of the band edges, so r²SCAN was also run with spinors and spin–orbit coupling, self-consistently on a 2×1×1 mesh with the band edges' own points added. These are the edges without the coupling, and then with it, where each level holds one electron.

```
 k-point     3 :      -0.3333    0.5000    0.3333
  band No.  band energies     occupation
    196       0.2795      2.00000
    197       0.5415      2.00000
    198       4.5137      0.00000
    199       4.8038      0.00000
 k-point     1 :       0.0000    0.0000    0.0000
  band No.  band energies     occupation
    196       0.2493      2.00000
    197       0.5015      2.00000
    198       4.3240      0.00000
    199       4.9125      0.00000
```

```
 k-point     3 :      -0.3333    0.5000    0.3333
  band No.  band energies     occupation
    391       0.4487      1.00000
    392       0.4568      1.00000
    393       0.6748      1.00000
    394       0.6850      1.00000
    395       4.4852      0.00000
    396       4.5173      0.00000
    397       4.6139      0.00000
    398       4.6813      0.00000
 k-point     1 :       0.0000    0.0000    0.0000
  band No.  band energies     occupation
    391       0.4309      1.00000
    392       0.4309      1.00000
    393       0.6487      1.00000
    394       0.6487      1.00000
    395       4.3251      0.00000
    396       4.3251      0.00000
    397       4.6462      0.00000
    398       4.6462      0.00000
```

The gap goes from 4.3240 − 0.5415 = 3.782 eV to 4.3251 − 0.6850 = 3.640 eV, a change of -0.142 eV. Added to HSE06's gap, that gives 4.47 eV. The spectrum below leaves the coupling out.

#### Which transitions are allowed

A transition's oscillator strength along an axis is f = ΔE |r|² / (ħ²/2m), with r the dipole between its two states, read from VASP's file WAVEDER. It is added up over degenerate levels, for one spin. ħ²/2m is 3.810 eV Å². Here and below, physical constants are CODATA's. V1 is the highest filled band and C1 the lowest empty one. Here a transition counts as allowed if f reaches 0.05 along some axis, as forbidden if it stays under 0.001, and as weak in between. These are the lowest at the points of the further run, among those from at most the 11 highest filled bands to at most the 7 lowest empty ones, with r²SCAN+rVV10's own energies.

At Γ:

| ΔE (eV) | From | To | r² along x, y, z (Å²) | f along x | f along y | f along z | Kind |
| --- | --- | --- | --- | --- | --- | --- | --- |
| 3.786 | V1 (Au d 61%, Cl p 22% and Au s 12%) | C1 (Au d 31%, Cl p 23%, Au s 18% and Cl s 13%) | 0.0657, 0.0264, 0.0179 | 0.0653 | 0.0262 | 0.0177 | allowed |
| 4.037 | V2 (Au d 58%, Cl p 27% and Au s 11%) | C1 (Au d 31%, Cl p 23%, Au s 18% and Cl s 13%) | 0.0089, 0.0000, 0.0056 | 0.0094 | 0.0000 | 0.0059 | weak |
| 4.127 | V3 (Au d 56% and Cl p 40%) | C1 (Au d 31%, Cl p 23%, Au s 18% and Cl s 13%) | 0.0089, 0.0000, 0.0067 | 0.0096 | 0.0000 | 0.0073 | weak |
| 4.204 | V4 (Au d 46% and Cl p 38%) | C1 (Au d 31%, Cl p 23%, Au s 18% and Cl s 13%) | 0.0005, 0.0015, 0.0076 | 0.0005 | 0.0017 | 0.0084 | weak |
| 4.239 | V5 (Au d 54% and Cl p 39%) | C1 (Au d 31%, Cl p 23%, Au s 18% and Cl s 13%) | 0.0012, 0.0266, 0.0004 | 0.0014 | 0.0296 | 0.0004 | weak |
| 4.295 | V6 (Au d 57% and Cl p 35%) | C1 (Au d 31%, Cl p 23%, Au s 18% and Cl s 13%) | 0.0045, 0.0059, 0.0262 | 0.0051 | 0.0067 | 0.0296 | weak |
| 4.316 | V7 (Au d 57% and Cl p 37%) | C1 (Au d 31%, Cl p 23%, Au s 18% and Cl s 13%) | 0.0022, 0.0127, 0.0047 | 0.0025 | 0.0144 | 0.0054 | weak |
| 4.347 | V8 (Au d 54% and Cl p 40%) | C1 (Au d 31%, Cl p 23%, Au s 18% and Cl s 13%) | 0.0000, 0.0031, 0.0018 | 0.0000 | 0.0035 | 0.0020 | weak |
| 4.353 | V9 (Au d 47% and Cl p 44%) | C1 (Au d 31%, Cl p 23%, Au s 18% and Cl s 13%) | 0.0035, 0.0004, 0.0160 | 0.0040 | 0.0004 | 0.0183 | weak |
| 4.382 | V1 (Au d 61%, Cl p 22% and Au s 12%) | C2 (Cl p 25%, Au s 21%, Au d 20% and Tl p 15%) | 0.1532, 0.0019, 0.0679 | 0.1762 | 0.0022 | 0.0781 | allowed |
| 4.405 | V1 (Au d 61%, Cl p 22% and Au s 12%) | C3 (Cl p 28%, Au d 27% and Au s 19%) | 0.0021, 0.0292, 0.0145 | 0.0024 | 0.0338 | 0.0168 | weak |
| 4.441 | V10 (Au d 51% and Cl p 36%) | C1 (Au d 31%, Cl p 23%, Au s 18% and Cl s 13%) | 0.0385, 0.0039, 0.0178 | 0.0448 | 0.0045 | 0.0208 | weak |

At (-0.333, 0.5, 0.333):

| ΔE (eV) | From | To | r² along x, y, z (Å²) | f along x | f along y | f along z | Kind |
| --- | --- | --- | --- | --- | --- | --- | --- |
| 3.947 | V1 (Au d 59%, Cl p 23% and Au s 12%) | C1 (Au d 30%, Cl p 28% and Au s 24%) | 0.0401, 0.0626, 0.0014 | 0.0415 | 0.0649 | 0.0014 | allowed |
| 4.209 | V2 (Au d 57%, Cl p 29% and Au s 11%) | C1 (Au d 30%, Cl p 28% and Au s 24%) | 0.0014, 0.0063, 0.0119 | 0.0016 | 0.0069 | 0.0132 | weak |
| 4.232 | V1 (Au d 59%, Cl p 23% and Au s 12%) | C2 (Cl p 28%, Au d 28% and Au s 22%) | 0.0001, 0.0283, 0.0049 | 0.0001 | 0.0314 | 0.0054 | weak |
| 4.317 | V3 (Au d 55% and Cl p 41%) | C1 (Au d 30%, Cl p 28% and Au s 24%) | 0.0070, 0.0031, 0.0085 | 0.0079 | 0.0035 | 0.0096 | weak |
| 4.347 | V1 (Au d 59%, Cl p 23% and Au s 12%) | C3 (Cl p 24%, Au d 21%, Tl p 20% and Au s 16%) | 0.1291, 0.0025, 0.0518 | 0.1473 | 0.0028 | 0.0591 | allowed |
| 4.369 | V4 (Au d 51% and Cl p 43%) | C1 (Au d 30%, Cl p 28% and Au s 24%) | 0.0024, 0.0060, 0.0007 | 0.0027 | 0.0069 | 0.0008 | weak |
| 4.430 | V5 (Au d 52% and Cl p 39%) | C1 (Au d 30%, Cl p 28% and Au s 24%) | 0.0037, 0.0087, 0.0084 | 0.0043 | 0.0101 | 0.0098 | weak |
| 4.467 | V6 (Au d 54% and Cl p 38%) | C1 (Au d 30%, Cl p 28% and Au s 24%) | 0.0072, 0.0020, 0.0134 | 0.0085 | 0.0023 | 0.0158 | weak |
| 4.493 | V2 (Au d 57%, Cl p 29% and Au s 11%) | C2 (Cl p 28%, Au d 28% and Au s 22%) | 0.0120, 0.0925, 0.0035 | 0.0141 | 0.1091 | 0.0042 | allowed |
| 4.519 | V7 (Au d 47% and Cl p 43%) | C1 (Au d 30%, Cl p 28% and Au s 24%) | 0.0040, 0.0007, 0.0184 | 0.0048 | 0.0008 | 0.0218 | weak |
| 4.534 | V8 (Au d 51% and Cl p 39%) | C1 (Au d 30%, Cl p 28% and Au s 24%) | 0.0005, 0.0001, 0.0076 | 0.0006 | 0.0001 | 0.0090 | weak |
| 4.576 | V9 (Au d 56% and Cl p 37%) | C1 (Au d 30%, Cl p 28% and Au s 24%) | 0.0140, 0.0004, 0.0091 | 0.0169 | 0.0005 | 0.0109 | weak |

The lowest transition, at Γ, goes from Au d 61%, Cl p 22% and Au s 12% to Au d 31%, Cl p 23%, Au s 18% and Cl s 13%. It is allowed, with f = 0.065 along x.

#### The spectrum

These are rows of VASP's imaginary part, every 0.1 eV and then every 0.5, on the 3×2×2 mesh, from just under the gap, before any shift.

```
  frequency dependent IMAGINARY DIELECTRIC FUNCTION (independent particle, no local field effects) density-density
     E(ev)      X         Y         Z        XY        YZ        ZX
    3.500000    0.000000    0.000000    0.000000    0.000000    0.000000    0.000000
    3.600000    0.000000    0.000000    0.000000    0.000000    0.000000    0.000000
    3.700000    0.000000    0.000000    0.000000    0.000000    0.000000    0.000000
    3.800000    0.003073    0.002810    0.000454   -0.002680    0.000702   -0.000789
    3.900000    0.210235    0.205706    0.028477   -0.189937    0.046301   -0.049241
    4.000000    0.000000    0.000000    0.000000    0.000000    0.000000    0.000000
    4.100000    0.005842    0.008205    0.011633    0.002876   -0.002438    0.002932
    4.200000    0.455117    0.574958    0.485902   -0.020565    0.055461   -0.133201
    4.300000    0.281395    0.089005    0.123915    0.032006   -0.022630   -0.142421
    4.400000    2.202285    0.353834    1.393309   -0.066790    0.068813   -1.569731
    4.500000    0.220652    0.484648    0.492982    0.094380   -0.156399   -0.023380
    4.600000    0.378947    0.329527    0.379062    0.100940   -0.092184   -0.100466
    4.700000    0.978742    0.599294    0.818508   -0.057352    0.104856   -0.534739
    4.800000    0.686370    0.442002    0.769383    0.101230   -0.066591   -0.357401
    4.900000    1.202025    0.486103    0.897579    0.036293   -0.100811   -0.554069
    5.000000    1.053339    0.542649    1.207322    0.106432    0.037055   -0.300072
    5.100000    1.742801    0.761579    2.330108   -0.240516    0.257390   -1.195271
    5.200000    1.087902    0.732147    1.449242    0.022141   -0.001502   -0.067520
    5.300000    1.071364    1.075085    0.850323   -0.215249    0.093895   -0.043180
    5.400000    1.915080    2.078386    1.544551   -0.506162    0.262507    0.007546
    5.500000    2.166931    2.616569    1.676371   -0.482812   -0.326308    0.011966
    5.600000    1.564196    1.880383    1.438270   -0.230328   -0.172059    0.152821
    5.700000    2.176784    2.392958    1.724154   -0.255455    0.252183    0.051505
    5.800000    1.401922    2.350152    1.960295   -0.024362   -0.151094    0.277363
    5.900000    1.864672    2.196701    2.132160   -0.279382   -0.229966   -0.221507
    6.000000    2.155955    2.164546    1.871455   -0.532720    0.008863   -0.379407
    6.100000    2.613425    2.159145    2.231332    0.144913    0.072497   -0.047406
    6.200000    2.588595    1.944793    2.198189    0.253674    0.035674    0.301771
    6.300000    2.506851    2.297160    2.299510    0.117118    0.265310    0.204033
    6.400000    3.032355    3.207480    2.518425    0.293596   -0.092782   -0.152047
    6.500000    2.699860    2.653058    3.377675    0.070244   -0.009831    0.320689
    6.600000    3.175235    2.152441    2.875797    0.027351   -0.221176    0.319438
    6.700000    3.226348    2.325265    3.982642   -0.252738   -0.161724    0.731000
    6.800000    2.626531    2.414731    3.593850   -0.227202   -0.118444    0.468261
    6.900000    2.920250    2.322849    2.991566   -0.127983    0.093544    0.553828
    7.000000    2.979696    3.102662    3.656143   -0.491182    0.065040    0.713316
    7.100000    2.403318    2.983830    2.990913    0.150984   -0.469987    0.325868
    7.200000    2.952069    2.831761    2.947139   -0.248151   -0.299044    0.225539
    7.300000    3.449016    2.737750    3.531051   -0.624700   -0.348277   -0.138021
    7.400000    2.553439    2.601619    3.147057   -0.305881   -0.179294    0.356778
    7.500000    2.471281    2.485032    2.573900   -0.354966   -0.180752    0.075582
    7.600000    2.677939    2.496700    2.592314   -0.326869   -0.165315   -0.104295
    7.700000    3.177341    2.869169    2.950053   -0.288384    0.047117   -0.091444
    7.800000    2.812945    2.262315    2.147092   -0.386020   -0.039479    0.085000
    7.900000    3.449358    2.792285    3.798710   -0.318268   -0.433525    0.111711
    8.000000    3.686561    2.788014    3.847961   -0.264747   -0.008291   -0.223664
    8.100000    3.795187    2.865328    4.090580   -0.358901    0.098568    0.010856
    8.200000    2.822449    2.705488    2.773846   -0.179530    0.096653    0.179539
    8.300000    4.111562    3.460928    3.501603   -0.342283   -0.124954   -0.223629
    8.400000    2.844964    2.572148    3.439211   -0.101754    0.005791   -0.181701
    8.500000    2.804947    2.954338    3.053137   -0.024503    0.213125    0.162623
    8.600000    3.185559    3.332113    3.262197    0.092067   -0.100954   -0.106521
    8.700000    3.282043    3.415545    3.125004   -0.127055    0.082756   -0.147181
    8.800000    3.232163    3.169169    3.535425   -0.564583   -0.148547    0.194227
    8.900000    2.918930    3.268009    3.299743   -0.124809   -0.026935    0.018904
    9.000000    3.127747    2.869962    2.980639   -0.307809   -0.043247    0.172385
    9.100000    2.966109    3.412204    2.883363   -0.206525   -0.177156   -0.012631
    9.200000    3.020131    3.254095    3.163712   -0.174113   -0.174653   -0.297479
    9.300000    2.954620    3.279119    2.524262   -0.171717    0.079463    0.024326
    9.400000    3.099118    3.367031    3.071981    0.006229    0.087043    0.075088
    9.500000    3.011808    3.147315    3.047542   -0.039685   -0.370936   -0.150287
    9.600000    3.311615    3.802729    3.428072   -0.123117    0.000177    0.034770
    9.700000    3.290905    3.285110    3.138166   -0.110244   -0.175673   -0.031273
    9.800000    3.094001    3.512334    3.148865    0.054852    0.036443    0.136022
    9.900000    3.356191    3.418579    3.119868    0.007189   -0.073962    0.040768
   10.000000    3.069427    3.356958    3.460982    0.408889   -0.119203   -0.095004
   10.100000    2.844789    3.097331    3.066389   -0.014854   -0.120987    0.021276
   10.200000    2.841513    2.911062    2.900366    0.158997    0.039735   -0.027207
   10.300000    2.620648    2.994275    3.034802    0.184296   -0.027657    0.088618
   10.400000    2.714961    2.835817    2.706701    0.370890    0.160740   -0.016129
   10.500000    2.744166    2.730782    3.045465    0.006857   -0.013721    0.028724
   10.600000    3.182686    3.262285    3.007525    0.195319    0.219480   -0.009224
   10.700000    3.141934    2.838610    3.031670    0.073581    0.001766    0.046094
   10.800000    2.980419    3.152968    2.851171    0.211972    0.073340    0.109707
   10.900000    2.655568    2.786627    2.626580    0.108917   -0.016067    0.061560
   11.000000    2.910437    2.718891    3.254185   -0.097831    0.128295    0.011148
   11.100000    2.677856    2.632170    2.510600   -0.103391    0.072782   -0.038198
   11.200000    2.753545    2.915962    2.928510   -0.051131   -0.156657    0.138606
   11.300000    2.826956    2.762651    2.774057   -0.052344   -0.075518   -0.008156
   11.400000    2.619343    2.560598    2.639535   -0.010714    0.041111    0.038691
   11.500000    2.864235    2.822704    2.576566   -0.022215   -0.086634   -0.043021
   11.600000    2.223735    2.695591    2.424908    0.039686   -0.024906   -0.067170
   11.700000    2.372748    2.312138    2.760412    0.098613   -0.010816    0.043697
   11.800000    2.300721    2.301818    2.697433    0.122829    0.114941    0.029222
   11.900000    2.730833    2.618761    2.669216    0.242388   -0.011678   -0.009618
   12.000000    2.578098    2.254125    2.470380    0.017844    0.039549    0.080103
   12.100000    2.622649    2.491634    2.691348    0.025289   -0.056062   -0.067655
   12.200000    2.480292    2.247010    2.304382    0.054717   -0.059580    0.046317
   12.300000    2.300674    2.495272    2.329405    0.017930   -0.026616    0.041601
   12.400000    2.275614    2.370898    2.159967    0.048840   -0.107131   -0.086749
   12.500000    2.145624    2.039886    2.015227    0.004006    0.045427   -0.032687
   12.600000    2.350160    2.314061    2.254493   -0.006903   -0.059066   -0.034392
   12.700000    2.208112    2.104433    2.086864    0.111117    0.005696    0.095605
   12.800000    2.408793    2.247094    2.474841    0.209742   -0.053665   -0.138819
   12.900000    2.462978    2.382496    2.431483    0.100817    0.094675   -0.005929
   13.000000    2.399384    2.404275    2.684139    0.067563    0.194429    0.016037
   13.100000    2.612148    2.553452    2.652420    0.054820    0.219162   -0.090743
   13.200000    2.418354    2.803744    2.840833    0.234968    0.280589   -0.234643
   13.300000    2.674390    2.588128    2.753743    0.137873    0.271789   -0.035846
   13.400000    2.872422    2.594735    2.812795    0.359490    0.198660    0.106580
   13.500000    2.340242    2.560350    2.422312    0.172539   -0.008071   -0.075397
   13.600000    2.715532    3.006370    2.782440    0.132216    0.097453    0.268479
   13.700000    2.611732    2.702464    2.886863    0.333187    0.315333    0.158661
   14.000000    2.377870    2.206142    2.331744   -0.074755   -0.061479    0.035585
   14.500000    2.183524    2.297510    2.399757   -0.205109    0.000824   -0.097140
   15.000000    2.272684    2.830945    2.754088    0.035879   -0.176769   -0.179326
   15.500000    2.138625    2.216957    2.230088   -0.026122   -0.057552   -0.018849
   16.000000    1.776566    1.655667    1.708457   -0.048164    0.024470    0.028601
   16.500000    1.702644    1.513531    1.580674    0.008940    0.006550    0.088955
   17.000000    1.217473    1.146533    1.281832    0.056637    0.003621    0.054790
   17.500000    1.120544    1.103621    1.100682   -0.039520   -0.039092   -0.025565
   18.000000    1.053925    1.021126    1.057089   -0.033234    0.002920   -0.031522
   18.500000    0.940286    0.970211    0.981747    0.002230   -0.018756   -0.009859
   19.000000    0.813388    0.818331    0.800156   -0.013008    0.005752   -0.006150
   19.500000    0.825248    0.772285    0.739228    0.041197    0.019621    0.002046
   20.000000    0.672200    0.791138    0.655948    0.046835    0.033853    0.024433
   20.500000    0.569709    0.651276    0.632274    0.007564   -0.017991    0.007379
   21.000000    0.641173    0.638707    0.679068   -0.032073    0.007918    0.039225
   21.500000    0.983481    0.703450    0.688937    0.028825    0.070234   -0.065512
   22.000000    0.506506    0.486227    0.516021    0.001065   -0.005321    0.035924
   22.500000    0.509666    0.587724    0.498751    0.003069   -0.028244    0.022667
   23.000000    0.422606    0.475942    0.441816    0.026708   -0.021407   -0.014335
   23.500000    0.378690    0.386370    0.336561    0.011563   -0.005494   -0.000413
   24.000000    0.337794    0.331588    0.343124   -0.000278    0.025058   -0.021084
```

Every transition under 30 eV was moved up by the 0.870 eV that brings the gap to HSE06's, with its dipole kept, and ε₁ was found again. That takes the mean static permittivity from 3.24 to 3.04, with principal values from 2.98 to 3.09.

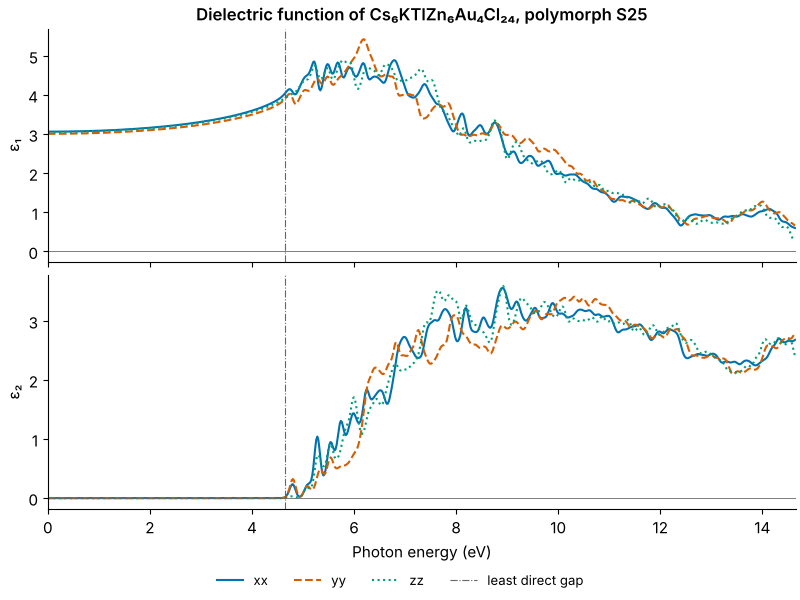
The real (top) and imaginary (bottom) diagonal parts of the dielectric tensor from independent transitions in r²SCAN+rVV10, moved up by 0.87 eV to HSE06's gap, smoothed by 0.05 eV.

The table gives the tensor that results, in the axes above, each value as a mean over 0.02 eV. The complex index is n + ik = √ε, the absorption coefficient is α = 4πk/λ, and the reflectance face on is |(√ε − 1)/(√ε + 1)|². In the table n, k and α are those of the mean of the tensor's diagonal, and R is the mean over its three principal polarisations.

| Energy (eV) | ε₁ xx | ε₁ yy | ε₁ zz | ε₁ xy | ε₁ xz | ε₁ yz | ε₂ xx | ε₂ yy | ε₂ zz | ε₂ xy | ε₂ xz | ε₂ yz | n | k | α (1/µm) | R (%) |
| --- | --- | --- | --- | --- | --- | --- | --- | --- | --- | --- | --- | --- | --- | --- | --- | --- |
| 0.0 | 3.07 | 3.01 | 3.06 | -0.04 | -0.02 | -0.01 | 0.00 | 0.00 | 0.00 | 0.00 | 0.00 | 0.00 | 1.745 | 0.000 | 0.00 | 7.4 |
| 0.5 | 3.07 | 3.02 | 3.06 | -0.04 | -0.02 | -0.01 | 0.00 | 0.00 | 0.00 | 0.00 | 0.00 | 0.00 | 1.746 | 0.000 | 0.00 | 7.4 |
| 1.0 | 3.09 | 3.03 | 3.08 | -0.04 | -0.02 | -0.01 | 0.00 | 0.00 | 0.00 | 0.00 | 0.00 | 0.00 | 1.751 | 0.000 | 0.00 | 7.5 |
| 1.5 | 3.12 | 3.06 | 3.11 | -0.04 | -0.02 | -0.01 | 0.00 | 0.00 | 0.00 | 0.00 | 0.00 | 0.00 | 1.760 | 0.000 | 0.00 | 7.6 |
| 2.0 | 3.17 | 3.10 | 3.15 | -0.05 | -0.02 | -0.01 | 0.00 | 0.00 | 0.00 | 0.00 | 0.00 | 0.00 | 1.772 | 0.000 | 0.00 | 7.8 |
| 2.5 | 3.23 | 3.16 | 3.22 | -0.05 | -0.03 | -0.01 | 0.00 | 0.00 | 0.00 | 0.00 | 0.00 | 0.00 | 1.789 | 0.000 | 0.00 | 8.0 |
| 3.0 | 3.32 | 3.24 | 3.30 | -0.05 | -0.03 | -0.01 | 0.00 | 0.00 | 0.00 | 0.00 | 0.00 | 0.00 | 1.812 | 0.000 | 0.00 | 8.3 |
| 3.5 | 3.43 | 3.35 | 3.41 | -0.06 | -0.04 | -0.01 | 0.00 | 0.00 | 0.00 | 0.00 | 0.00 | 0.00 | 1.843 | 0.000 | 0.00 | 8.8 |
| 3.7 | 3.49 | 3.40 | 3.47 | -0.06 | -0.05 | -0.01 | 0.00 | 0.00 | 0.00 | 0.00 | 0.00 | 0.00 | 1.859 | 0.000 | 0.00 | 9.0 |
| 3.8 | 3.53 | 3.43 | 3.50 | -0.06 | -0.05 | -0.01 | 0.00 | 0.00 | 0.00 | 0.00 | 0.00 | 0.00 | 1.867 | 0.000 | 0.00 | 9.1 |
| 3.9 | 3.56 | 3.47 | 3.53 | -0.06 | -0.05 | -0.01 | 0.00 | 0.00 | 0.00 | 0.00 | 0.00 | 0.00 | 1.876 | 0.000 | 0.00 | 9.3 |
| 4.0 | 3.60 | 3.50 | 3.57 | -0.07 | -0.06 | -0.01 | 0.00 | 0.00 | 0.00 | 0.00 | 0.00 | 0.00 | 1.886 | 0.000 | 0.00 | 9.4 |
| 4.1 | 3.64 | 3.54 | 3.61 | -0.07 | -0.06 | -0.01 | 0.00 | 0.00 | 0.00 | 0.00 | 0.00 | 0.00 | 1.897 | 0.000 | 0.00 | 9.6 |
| 4.2 | 3.69 | 3.58 | 3.65 | -0.07 | -0.07 | -0.01 | 0.00 | 0.00 | 0.00 | 0.00 | 0.00 | 0.00 | 1.908 | 0.000 | 0.00 | 9.8 |
| 4.3 | 3.74 | 3.63 | 3.70 | -0.08 | -0.08 | -0.01 | 0.00 | 0.00 | 0.00 | 0.00 | 0.00 | 0.00 | 1.921 | 0.000 | 0.00 | 9.9 |
| 4.4 | 3.81 | 3.68 | 3.75 | -0.09 | -0.09 | -0.01 | 0.00 | 0.00 | 0.00 | 0.00 | 0.00 | 0.00 | 1.936 | 0.000 | 0.00 | 10.2 |
| 4.5 | 3.88 | 3.75 | 3.81 | -0.10 | -0.10 | -0.01 | 0.00 | 0.00 | 0.00 | 0.00 | 0.00 | 0.00 | 1.952 | 0.000 | 0.00 | 10.4 |
| 4.6 | 3.97 | 3.83 | 3.88 | -0.12 | -0.12 | 0.00 | 0.00 | 0.00 | 0.00 | 0.00 | 0.00 | 0.00 | 1.973 | 0.000 | 0.00 | 10.7 |
| 4.7 | 4.14 | 4.00 | 3.97 | -0.21 | -0.16 | 0.02 | 0.03 | 0.03 | 0.00 | -0.03 | -0.01 | 0.01 | 2.009 | 0.006 | 0.27 | 11.2 |
| 4.8 | 4.12 | 4.05 | 4.04 | -0.14 | -0.15 | 0.00 | 0.55 | 0.80 | 0.07 | -0.61 | -0.12 | 0.16 | 2.021 | 0.117 | 5.70 | 11.8 |
| 4.9 | 4.11 | 3.85 | 4.15 | 0.05 | -0.16 | -0.05 | 0.00 | 0.00 | 0.00 | 0.00 | 0.00 | 0.00 | 2.009 | 0.000 | 0.00 | 11.2 |
| 5.0 | 4.41 | 4.12 | 4.36 | -0.02 | -0.26 | -0.02 | 0.02 | 0.03 | 0.03 | 0.00 | 0.00 | 0.00 | 2.073 | 0.006 | 0.31 | 12.2 |
| 5.1 | 4.44 | 3.99 | 4.30 | -0.01 | -0.29 | -0.06 | 0.27 | 0.24 | 0.17 | -0.05 | -0.17 | 0.05 | 2.061 | 0.055 | 2.87 | 12.0 |
| 5.2 | 4.86 | 4.28 | 4.71 | -0.03 | -0.46 | -0.04 | 0.15 | 0.09 | 0.08 | 0.01 | -0.06 | -0.01 | 2.149 | 0.025 | 1.29 | 13.3 |
| 5.3 | 3.55 | 4.53 | 4.08 | 0.14 | 0.63 | -0.21 | 1.57 | 0.45 | 1.05 | -0.04 | -1.04 | 0.07 | 2.029 | 0.252 | 13.55 | 13.2 |
| 5.4 | 4.46 | 4.19 | 4.45 | -0.10 | -0.05 | 0.03 | 0.23 | 0.30 | 0.61 | 0.03 | 0.01 | -0.11 | 2.091 | 0.090 | 4.95 | 12.6 |
| 5.5 | 5.14 | 4.71 | 5.10 | -0.22 | -0.53 | 0.11 | 0.90 | 0.68 | 0.90 | 0.03 | -0.46 | -0.04 | 2.241 | 0.184 | 10.27 | 14.9 |
| 5.6 | 4.40 | 4.20 | 4.29 | 0.05 | 0.25 | -0.05 | 0.56 | 0.42 | 0.46 | 0.05 | -0.18 | 0.04 | 2.076 | 0.115 | 6.56 | 12.4 |
| 5.7 | 5.25 | 4.49 | 4.65 | -0.14 | -0.03 | 0.02 | 1.12 | 0.51 | 0.67 | 0.01 | -0.40 | 0.00 | 2.197 | 0.174 | 10.06 | 14.3 |
| 5.8 | 4.21 | 4.56 | 4.92 | -0.13 | 0.24 | 0.02 | 0.93 | 0.54 | 1.28 | 0.03 | -0.56 | -0.17 | 2.146 | 0.214 | 12.56 | 13.8 |
| 5.9 | 4.68 | 4.72 | 4.68 | -0.28 | 0.06 | 0.14 | 1.35 | 0.66 | 1.34 | 0.10 | -0.58 | 0.10 | 2.181 | 0.256 | 15.33 | 14.5 |
| 6.0 | 4.22 | 4.89 | 4.07 | -0.10 | 0.94 | -0.09 | 1.76 | 0.83 | 2.17 | -0.21 | -0.92 | 0.28 | 2.130 | 0.372 | 22.64 | 15.3 |
| 6.1 | 4.55 | 5.27 | 4.08 | -0.31 | 0.61 | 0.00 | 1.36 | 0.88 | 1.08 | 0.08 | -0.02 | 0.10 | 2.168 | 0.255 | 15.79 | 14.1 |
| 6.2 | 5.22 | 5.64 | 4.77 | -0.41 | 0.50 | 0.00 | 1.77 | 1.45 | 0.96 | -0.50 | 0.00 | 0.17 | 2.303 | 0.302 | 18.97 | 16.2 |
| 6.3 | 4.12 | 4.89 | 4.61 | 0.34 | 0.47 | -0.37 | 1.59 | 2.14 | 1.55 | -0.14 | 0.08 | 0.11 | 2.169 | 0.405 | 25.86 | 15.0 |
| 6.4 | 4.33 | 4.52 | 4.64 | 0.01 | 0.52 | -0.15 | 1.70 | 2.44 | 1.56 | -0.05 | 0.29 | -0.03 | 2.166 | 0.439 | 28.45 | 15.2 |
| 6.5 | 4.37 | 4.34 | 4.33 | 0.17 | 0.23 | -0.05 | 1.92 | 2.31 | 1.59 | -0.09 | 0.18 | -0.13 | 2.134 | 0.454 | 29.92 | 14.9 |
| 6.6 | 4.07 | 4.51 | 4.80 | 0.01 | 0.23 | -0.32 | 1.72 | 1.82 | 1.64 | -0.25 | 0.21 | 0.00 | 2.150 | 0.403 | 26.93 | 14.7 |
| 6.7 | 4.91 | 4.39 | 4.76 | 0.23 | -0.06 | -0.09 | 1.70 | 2.43 | 1.98 | 0.04 | 0.25 | -0.23 | 2.213 | 0.460 | 31.25 | 16.1 |
| 6.8 | 5.12 | 4.79 | 4.62 | 0.20 | 0.16 | -0.04 | 1.94 | 2.73 | 2.35 | 0.15 | -0.02 | -0.56 | 2.260 | 0.518 | 35.70 | 17.1 |
| 6.9 | 4.68 | 4.16 | 4.42 | 0.45 | 0.73 | 0.20 | 2.43 | 1.89 | 1.88 | -0.09 | -0.05 | -0.01 | 2.156 | 0.480 | 33.54 | 15.4 |
| 7.0 | 4.35 | 4.20 | 4.29 | 0.18 | 0.39 | -0.03 | 2.72 | 2.34 | 2.16 | 0.03 | -0.05 | 0.05 | 2.144 | 0.561 | 39.78 | 15.9 |
| 7.1 | 4.08 | 4.39 | 4.39 | -0.17 | 0.08 | 0.14 | 2.41 | 2.58 | 2.32 | 0.28 | 0.27 | 0.22 | 2.147 | 0.568 | 40.85 | 16.0 |
| 7.2 | 3.90 | 4.52 | 4.60 | -0.16 | 0.00 | -0.28 | 2.32 | 2.25 | 2.20 | 0.07 | -0.11 | 0.14 | 2.149 | 0.526 | 38.38 | 15.7 |
| 7.3 | 3.97 | 3.38 | 4.78 | -0.20 | 0.26 | -0.13 | 2.19 | 2.67 | 2.42 | 0.31 | -0.09 | -0.04 | 2.093 | 0.579 | 42.87 | 15.6 |
| 7.4 | 4.43 | 3.46 | 4.46 | -0.24 | 0.10 | -0.12 | 2.79 | 2.44 | 3.07 | -0.04 | 0.11 | -0.21 | 2.131 | 0.649 | 48.71 | 16.6 |
| 7.5 | 3.67 | 3.60 | 4.27 | -0.45 | 0.27 | -0.01 | 2.99 | 2.13 | 2.89 | -0.05 | 0.42 | -0.31 | 2.065 | 0.647 | 49.17 | 15.8 |
| 7.6 | 3.60 | 3.78 | 3.91 | -0.16 | 0.06 | 0.07 | 3.11 | 2.28 | 3.47 | -0.03 | 0.59 | -0.28 | 2.067 | 0.715 | 55.05 | 16.7 |
| 7.7 | 3.91 | 3.83 | 3.43 | -0.25 | 0.00 | 0.07 | 3.22 | 2.63 | 3.71 | -0.15 | 0.50 | 0.19 | 2.077 | 0.767 | 59.85 | 17.4 |
| 7.8 | 3.56 | 3.66 | 3.74 | -0.35 | -0.03 | -0.19 | 3.56 | 2.62 | 3.57 | -0.22 | 0.44 | 0.30 | 2.066 | 0.786 | 62.14 | 17.5 |
| 7.9 | 3.28 | 3.67 | 3.25 | -0.19 | -0.37 | -0.61 | 3.27 | 3.24 | 3.51 | -0.52 | 0.45 | -0.07 | 2.020 | 0.827 | 66.19 | 17.7 |
| 8.0 | 3.25 | 3.52 | 3.49 | -0.09 | -0.33 | -0.49 | 2.54 | 3.03 | 3.43 | 0.00 | 0.36 | -0.88 | 1.996 | 0.752 | 60.95 | 16.2 |
| 8.1 | 3.47 | 2.99 | 3.07 | -0.40 | -0.42 | 0.40 | 2.61 | 2.78 | 2.71 | -0.02 | 0.18 | -0.12 | 1.917 | 0.704 | 57.81 | 15.1 |
| 8.2 | 2.96 | 2.92 | 2.66 | -0.16 | -0.16 | 0.26 | 3.58 | 2.83 | 3.62 | -0.40 | 0.21 | 0.28 | 1.902 | 0.878 | 73.01 | 17.2 |
| 8.3 | 3.21 | 2.95 | 2.79 | -0.03 | -0.47 | 0.09 | 2.62 | 2.59 | 2.77 | -0.35 | 0.09 | -0.18 | 1.869 | 0.712 | 59.91 | 14.6 |
| 8.4 | 3.21 | 2.96 | 2.98 | -0.13 | -0.17 | 0.06 | 2.87 | 2.78 | 3.09 | -0.51 | 0.14 | -0.31 | 1.906 | 0.764 | 65.06 | 15.6 |
| 8.5 | 3.44 | 3.06 | 3.00 | 0.08 | -0.27 | 0.21 | 3.18 | 2.57 | 2.84 | -0.42 | -0.26 | 0.01 | 1.928 | 0.743 | 64.00 | 15.5 |
| 8.6 | 2.95 | 2.91 | 2.84 | 0.02 | -0.11 | 0.12 | 2.86 | 2.58 | 2.67 | -0.31 | -0.13 | -0.22 | 1.853 | 0.730 | 63.60 | 14.6 |
| 8.7 | 3.17 | 3.17 | 3.27 | 0.21 | -0.30 | 0.05 | 2.78 | 2.32 | 2.60 | -0.15 | 0.01 | 0.12 | 1.911 | 0.672 | 59.24 | 14.4 |
| 8.8 | 3.19 | 3.30 | 3.11 | 0.04 | -0.31 | 0.22 | 3.40 | 2.59 | 3.09 | -0.28 | -0.40 | -0.13 | 1.950 | 0.777 | 69.27 | 16.2 |
| 8.9 | 2.77 | 3.05 | 2.95 | -0.03 | 0.04 | 0.20 | 3.57 | 3.04 | 3.48 | -0.46 | -0.15 | -0.07 | 1.921 | 0.875 | 78.95 | 17.4 |
| 9.0 | 2.32 | 2.99 | 2.02 | 0.24 | 0.03 | 0.17 | 3.29 | 2.86 | 3.05 | -0.38 | -0.16 | 0.02 | 1.784 | 0.860 | 78.49 | 16.2 |
| 9.1 | 2.57 | 2.99 | 2.68 | 0.24 | -0.14 | 0.00 | 3.19 | 3.00 | 3.01 | -0.11 | 0.04 | -0.07 | 1.853 | 0.829 | 76.42 | 16.1 |
| 9.2 | 2.26 | 2.70 | 2.77 | 0.28 | 0.07 | 0.17 | 3.44 | 2.93 | 3.32 | -0.17 | -0.20 | -0.05 | 1.832 | 0.881 | 82.16 | 16.8 |
| 9.3 | 2.32 | 2.76 | 2.39 | 0.26 | 0.23 | 0.16 | 2.98 | 2.77 | 3.51 | -0.04 | 0.03 | 0.04 | 1.797 | 0.860 | 81.03 | 16.2 |
| 9.4 | 2.52 | 2.97 | 2.45 | 0.17 | -0.05 | -0.02 | 2.96 | 2.89 | 3.39 | 0.03 | 0.08 | 0.29 | 1.832 | 0.841 | 80.11 | 16.1 |
| 9.5 | 2.44 | 2.65 | 2.22 | -0.09 | 0.13 | -0.08 | 2.91 | 2.95 | 3.00 | -0.06 | 0.07 | -0.08 | 1.770 | 0.834 | 80.27 | 15.4 |
| 9.6 | 1.98 | 2.38 | 2.25 | -0.06 | 0.13 | -0.07 | 3.08 | 3.21 | 3.04 | -0.15 | 0.06 | -0.03 | 1.734 | 0.897 | 87.25 | 16.2 |
| 9.7 | 2.21 | 2.67 | 2.29 | 0.18 | -0.11 | 0.00 | 3.20 | 2.98 | 3.35 | -0.41 | 0.16 | -0.13 | 1.784 | 0.891 | 87.55 | 16.6 |
| 9.8 | 2.38 | 2.49 | 1.96 | 0.09 | 0.05 | 0.05 | 3.10 | 3.09 | 3.22 | -0.17 | -0.21 | -0.08 | 1.753 | 0.894 | 88.77 | 16.4 |
| 9.9 | 2.05 | 2.63 | 1.97 | 0.18 | -0.03 | 0.11 | 3.55 | 3.05 | 3.01 | -0.23 | 0.24 | 0.16 | 1.749 | 0.916 | 91.89 | 16.7 |
| 10.0 | 1.98 | 2.41 | 2.16 | 0.25 | -0.23 | 0.06 | 3.01 | 3.35 | 3.01 | 0.05 | -0.17 | -0.01 | 1.732 | 0.902 | 91.40 | 16.3 |
| 10.1 | 1.95 | 2.41 | 1.96 | 0.17 | 0.21 | 0.12 | 3.18 | 3.28 | 3.35 | -0.13 | -0.12 | -0.06 | 1.732 | 0.944 | 96.66 | 17.2 |
| 10.2 | 2.10 | 2.29 | 1.95 | 0.22 | 0.08 | -0.13 | 2.94 | 3.28 | 2.74 | -0.18 | 0.08 | -0.07 | 1.698 | 0.879 | 90.89 | 15.7 |
| 10.3 | 1.99 | 2.24 | 1.76 | 0.26 | -0.11 | -0.16 | 2.99 | 3.36 | 2.98 | 0.02 | -0.09 | 0.09 | 1.687 | 0.922 | 96.20 | 16.4 |
| 10.4 | 1.90 | 1.95 | 1.71 | 0.26 | 0.18 | 0.17 | 3.20 | 3.15 | 2.88 | -0.14 | 0.09 | -0.07 | 1.650 | 0.933 | 98.33 | 16.5 |
| 10.5 | 1.71 | 1.75 | 1.73 | 0.27 | 0.02 | 0.09 | 3.24 | 3.48 | 2.95 | -0.03 | 0.08 | 0.06 | 1.641 | 0.982 | 104.50 | 17.4 |
| 10.6 | 1.76 | 1.80 | 1.86 | 0.40 | 0.14 | 0.02 | 3.31 | 3.25 | 2.98 | -0.02 | 0.12 | -0.14 | 1.652 | 0.961 | 103.29 | 17.1 |
| 10.7 | 1.57 | 1.88 | 1.62 | 0.24 | -0.10 | 0.04 | 3.18 | 3.44 | 3.04 | 0.19 | 0.05 | -0.07 | 1.632 | 0.987 | 106.99 | 17.4 |
| 10.8 | 1.54 | 1.58 | 1.75 | 0.19 | 0.00 | 0.03 | 3.24 | 3.31 | 2.89 | 0.04 | -0.02 | -0.01 | 1.607 | 0.979 | 107.15 | 17.1 |
| 10.9 | 1.62 | 1.60 | 1.41 | 0.05 | 0.07 | 0.02 | 3.11 | 3.30 | 3.01 | 0.18 | -0.02 | -0.06 | 1.588 | 0.989 | 109.26 | 17.2 |
| 11.0 | 1.45 | 1.40 | 1.56 | 0.09 | 0.06 | 0.20 | 3.26 | 3.40 | 2.94 | -0.07 | -0.03 | 0.07 | 1.580 | 1.013 | 112.90 | 17.7 |
| 11.1 | 1.26 | 1.42 | 1.45 | 0.17 | 0.10 | 0.04 | 2.95 | 3.17 | 2.84 | -0.06 | -0.09 | -0.01 | 1.527 | 0.978 | 110.02 | 16.8 |
| 11.2 | 1.54 | 1.35 | 1.42 | 0.21 | -0.06 | 0.15 | 2.80 | 2.94 | 3.02 | 0.07 | 0.12 | -0.09 | 1.531 | 0.954 | 108.28 | 16.4 |
| 11.3 | 1.34 | 1.32 | 1.49 | 0.03 | 0.05 | 0.07 | 2.95 | 3.03 | 2.97 | 0.22 | 0.00 | 0.02 | 1.529 | 0.976 | 111.74 | 16.8 |
| 11.4 | 1.36 | 1.21 | 1.17 | 0.05 | 0.08 | 0.08 | 3.01 | 2.82 | 3.09 | -0.04 | 0.03 | 0.07 | 1.494 | 0.994 | 114.87 | 17.1 |
| 11.5 | 1.27 | 1.20 | 1.41 | 0.00 | -0.02 | -0.12 | 2.92 | 2.97 | 2.68 | 0.06 | 0.21 | 0.09 | 1.489 | 0.960 | 111.86 | 16.3 |
| 11.6 | 1.22 | 1.26 | 1.20 | 0.01 | -0.07 | 0.00 | 2.91 | 2.88 | 2.91 | -0.03 | 0.09 | -0.14 | 1.480 | 0.980 | 115.21 | 16.7 |
| 11.7 | 1.26 | 1.19 | 1.33 | 0.04 | -0.08 | 0.01 | 2.71 | 2.81 | 2.65 | 0.02 | 0.12 | 0.08 | 1.459 | 0.933 | 110.62 | 15.6 |
| 11.8 | 1.10 | 1.04 | 1.41 | -0.09 | -0.05 | -0.01 | 2.53 | 2.69 | 2.99 | -0.01 | 0.14 | -0.10 | 1.443 | 0.948 | 113.39 | 16.0 |
| 11.9 | 1.21 | 1.22 | 1.08 | 0.03 | -0.12 | -0.03 | 2.73 | 2.75 | 2.91 | -0.08 | -0.03 | -0.12 | 1.450 | 0.965 | 116.43 | 16.4 |
| 12.0 | 1.08 | 1.09 | 1.17 | 0.06 | 0.01 | -0.05 | 2.89 | 2.81 | 2.80 | -0.16 | -0.04 | -0.14 | 1.442 | 0.982 | 119.45 | 16.7 |
| 12.1 | 1.26 | 1.18 | 1.25 | 0.20 | -0.13 | 0.06 | 2.75 | 2.62 | 2.90 | -0.09 | 0.01 | -0.03 | 1.457 | 0.946 | 116.00 | 16.0 |
| 12.2 | 0.93 | 1.09 | 1.11 | 0.03 | -0.08 | 0.08 | 2.84 | 2.96 | 3.04 | 0.00 | -0.03 | 0.01 | 1.444 | 1.021 | 126.27 | 17.7 |
| 12.3 | 0.80 | 1.12 | 1.11 | 0.20 | -0.10 | 0.05 | 2.86 | 2.72 | 3.21 | 0.02 | 0.04 | -0.05 | 1.434 | 1.022 | 127.36 | 17.8 |
| 12.4 | 0.52 | 0.72 | 0.82 | 0.24 | -0.07 | 0.06 | 2.55 | 2.65 | 2.69 | 0.11 | -0.07 | -0.04 | 1.304 | 1.007 | 126.56 | 17.7 |
| 12.5 | 0.80 | 0.67 | 0.85 | 0.15 | -0.02 | 0.04 | 2.44 | 2.79 | 2.56 | 0.16 | 0.06 | 0.15 | 1.320 | 0.985 | 124.76 | 16.9 |
| 12.6 | 0.96 | 0.82 | 0.85 | 0.10 | -0.05 | -0.01 | 2.47 | 2.44 | 2.72 | 0.10 | 0.01 | -0.02 | 1.335 | 0.952 | 121.59 | 16.0 |
| 12.7 | 0.99 | 0.86 | 0.63 | 0.08 | -0.08 | 0.04 | 2.48 | 2.58 | 2.63 | 0.18 | 0.05 | 0.04 | 1.327 | 0.967 | 124.49 | 16.5 |
| 12.8 | 0.90 | 0.90 | 0.76 | -0.10 | -0.03 | 0.05 | 2.33 | 2.37 | 2.41 | -0.01 | -0.06 | 0.00 | 1.298 | 0.913 | 118.42 | 15.1 |
| 12.9 | 0.87 | 0.95 | 0.84 | 0.01 | -0.07 | 0.03 | 2.36 | 2.47 | 2.59 | 0.00 | 0.00 | 0.03 | 1.325 | 0.933 | 122.02 | 15.6 |
| 13.0 | 0.93 | 0.91 | 0.71 | 0.02 | -0.04 | 0.03 | 2.41 | 2.50 | 2.43 | 0.09 | -0.04 | 0.03 | 1.312 | 0.933 | 122.87 | 15.6 |
| 13.1 | 0.83 | 0.88 | 0.82 | -0.02 | -0.04 | 0.00 | 2.44 | 2.42 | 2.43 | 0.03 | -0.01 | -0.01 | 1.308 | 0.930 | 123.42 | 15.5 |
| 13.2 | 0.80 | 0.77 | 0.74 | 0.07 | -0.11 | 0.06 | 2.19 | 2.35 | 2.30 | 0.05 | -0.04 | 0.06 | 1.261 | 0.905 | 121.06 | 15.0 |
| 13.3 | 0.88 | 0.71 | 0.70 | 0.00 | 0.03 | 0.10 | 2.35 | 2.39 | 2.15 | -0.01 | -0.07 | -0.13 | 1.261 | 0.911 | 122.76 | 15.1 |
| 13.4 | 0.94 | 0.72 | 0.86 | 0.09 | -0.05 | 0.10 | 2.32 | 2.11 | 2.25 | 0.01 | -0.06 | 0.21 | 1.270 | 0.879 | 119.32 | 14.3 |
| 13.5 | 0.85 | 0.96 | 0.91 | 0.09 | 0.12 | 0.01 | 2.33 | 2.20 | 2.10 | -0.11 | -0.02 | -0.01 | 1.284 | 0.860 | 117.72 | 13.8 |
| 13.6 | 0.97 | 0.96 | 0.96 | 0.14 | -0.05 | 0.06 | 2.36 | 2.10 | 2.22 | 0.04 | -0.01 | 0.00 | 1.302 | 0.855 | 117.92 | 13.7 |
| 13.7 | 0.91 | 1.06 | 0.96 | 0.07 | 0.05 | 0.15 | 2.35 | 2.14 | 2.34 | 0.12 | 0.06 | 0.02 | 1.314 | 0.866 | 120.25 | 13.9 |
| 13.8 | 0.88 | 1.00 | 1.10 | 0.06 | -0.03 | 0.04 | 2.25 | 2.16 | 2.05 | 0.08 | 0.05 | 0.03 | 1.297 | 0.830 | 116.08 | 13.0 |
| 13.9 | 0.95 | 1.09 | 0.98 | 0.10 | -0.11 | -0.03 | 2.20 | 2.12 | 2.36 | 0.06 | -0.01 | -0.02 | 1.313 | 0.847 | 119.33 | 13.5 |
| 14.0 | 0.98 | 1.23 | 1.21 | 0.09 | -0.02 | 0.00 | 2.29 | 2.31 | 2.68 | 0.02 | -0.18 | 0.19 | 1.383 | 0.878 | 124.54 | 14.2 |
| 14.1 | 1.06 | 0.98 | 0.72 | 0.04 | 0.12 | -0.13 | 2.36 | 2.69 | 2.64 | 0.19 | -0.03 | 0.22 | 1.350 | 0.950 | 135.70 | 15.9 |
| 14.2 | 0.89 | 0.98 | 0.71 | 0.04 | 0.06 | -0.21 | 2.71 | 2.71 | 2.62 | 0.18 | 0.15 | 0.08 | 1.354 | 0.988 | 142.21 | 17.0 |
| 14.3 | 0.96 | 0.96 | 0.77 | -0.03 | -0.14 | -0.08 | 2.70 | 2.50 | 2.78 | 0.14 | -0.07 | 0.05 | 1.361 | 0.977 | 141.56 | 16.6 |
| 14.4 | 0.88 | 0.86 | 0.65 | -0.07 | 0.13 | -0.07 | 2.59 | 2.78 | 2.57 | 0.19 | -0.14 | 0.10 | 1.334 | 0.992 | 144.78 | 17.0 |
| 14.5 | 0.74 | 0.68 | 0.63 | -0.15 | -0.02 | 0.00 | 2.70 | 2.80 | 2.64 | 0.03 | 0.11 | 0.01 | 1.318 | 1.028 | 151.11 | 18.0 |
| 14.6 | 0.64 | 0.76 | 0.13 | -0.21 | -0.01 | -0.13 | 2.58 | 2.64 | 2.52 | 0.00 | 0.07 | -0.04 | 1.253 | 1.029 | 152.26 | 18.6 |
| 15.0 | 0.28 | 0.63 | 0.68 | 0.08 | -0.08 | 0.07 | 2.71 | 2.47 | 2.48 | -0.04 | 0.05 | -0.08 | 1.252 | 1.019 | 154.92 | 18.1 |
| 15.5 | 0.29 | 0.33 | 0.38 | 0.04 | -0.01 | -0.03 | 2.58 | 2.60 | 2.50 | 0.07 | 0.09 | 0.02 | 1.206 | 1.061 | 166.65 | 19.5 |
| 16.0 | 0.16 | 0.05 | -0.07 | 0.12 | 0.11 | 0.17 | 2.11 | 2.46 | 2.39 | 0.05 | -0.03 | -0.04 | 1.088 | 1.066 | 172.91 | 20.8 |
| 16.5 | -0.22 | -0.55 | -0.35 | 0.02 | -0.01 | -0.06 | 2.40 | 2.05 | 2.09 | -0.09 | 0.04 | 0.10 | 0.959 | 1.137 | 190.21 | 25.4 |
| 17.0 | -0.45 | -0.57 | -0.65 | 0.04 | -0.04 | -0.03 | 1.70 | 1.56 | 1.70 | 0.04 | 0.06 | -0.02 | 0.771 | 1.073 | 184.96 | 28.2 |
| 17.5 | -0.38 | -0.34 | -0.41 | -0.03 | 0.00 | -0.07 | 1.40 | 1.32 | 1.45 | -0.01 | -0.03 | -0.02 | 0.730 | 0.953 | 169.02 | 25.2 |
| 18.0 | -0.35 | -0.32 | -0.33 | 0.01 | -0.05 | -0.04 | 1.36 | 1.19 | 1.19 | 0.02 | 0.02 | -0.01 | 0.692 | 0.902 | 164.54 | 24.7 |
| 18.5 | -0.23 | -0.24 | -0.22 | 0.02 | 0.01 | 0.00 | 1.10 | 1.02 | 1.01 | 0.00 | 0.02 | -0.07 | 0.648 | 0.807 | 151.24 | 23.0 |
| 19.0 | -0.26 | -0.15 | -0.12 | 0.04 | 0.05 | 0.04 | 1.02 | 1.00 | 1.01 | 0.04 | -0.01 | 0.02 | 0.652 | 0.776 | 149.46 | 21.8 |
| 19.5 | -0.13 | -0.09 | -0.16 | 0.00 | 0.01 | 0.00 | 0.89 | 0.91 | 0.83 | 0.06 | -0.02 | -0.03 | 0.617 | 0.712 | 140.65 | 21.0 |
| 20.0 | -0.11 | -0.11 | -0.12 | 0.04 | 0.02 | -0.01 | 0.74 | 0.82 | 0.81 | 0.00 | 0.00 | 0.01 | 0.584 | 0.674 | 136.59 | 21.2 |
| 20.5 | -0.08 | -0.04 | -0.06 | 0.01 | 0.02 | 0.02 | 0.71 | 0.73 | 0.72 | 0.02 | -0.01 | 0.01 | 0.578 | 0.625 | 129.79 | 19.8 |
| 21.0 | -0.01 | -0.01 | 0.05 | -0.02 | 0.00 | 0.02 | 0.66 | 0.69 | 0.65 | 0.03 | 0.01 | 0.01 | 0.583 | 0.572 | 121.73 | 17.7 |
| 21.5 | 0.06 | 0.09 | 0.06 | -0.03 | 0.02 | 0.00 | 0.59 | 0.63 | 0.63 | 0.01 | 0.01 | -0.01 | 0.588 | 0.523 | 113.92 | 15.9 |
| 22.0 | 0.14 | 0.12 | 0.14 | 0.00 | 0.01 | 0.00 | 0.61 | 0.64 | 0.61 | 0.00 | 0.01 | -0.01 | 0.619 | 0.501 | 111.69 | 13.8 |
| 22.5 | 0.10 | 0.10 | 0.06 | 0.04 | -0.02 | -0.02 | 0.60 | 0.60 | 0.54 | 0.00 | 0.02 | 0.00 | 0.583 | 0.500 | 113.97 | 15.5 |
| 23.0 | 0.07 | 0.08 | 0.13 | -0.03 | 0.03 | -0.01 | 0.47 | 0.57 | 0.52 | 0.02 | 0.04 | 0.00 | 0.558 | 0.466 | 108.66 | 15.7 |
| 23.5 | 0.14 | 0.05 | 0.06 | 0.00 | 0.01 | -0.01 | 0.44 | 0.46 | 0.48 | 0.00 | 0.01 | -0.01 | 0.525 | 0.438 | 104.31 | 16.6 |
| 24.0 | 0.13 | 0.12 | 0.12 | 0.00 | -0.01 | -0.02 | 0.38 | 0.41 | 0.41 | -0.01 | 0.00 | -0.01 | 0.521 | 0.383 | 93.17 | 15.3 |
| 24.5 | 0.18 | 0.18 | 0.15 | 0.01 | 0.00 | 0.01 | 0.35 | 0.36 | 0.36 | 0.02 | -0.01 | 0.00 | 0.531 | 0.337 | 83.66 | 13.6 |
| 25.0 | 0.20 | 0.23 | 0.22 | 0.00 | -0.01 | -0.02 | 0.34 | 0.35 | 0.32 | 0.02 | 0.00 | 0.01 | 0.556 | 0.303 | 76.70 | 11.5 |

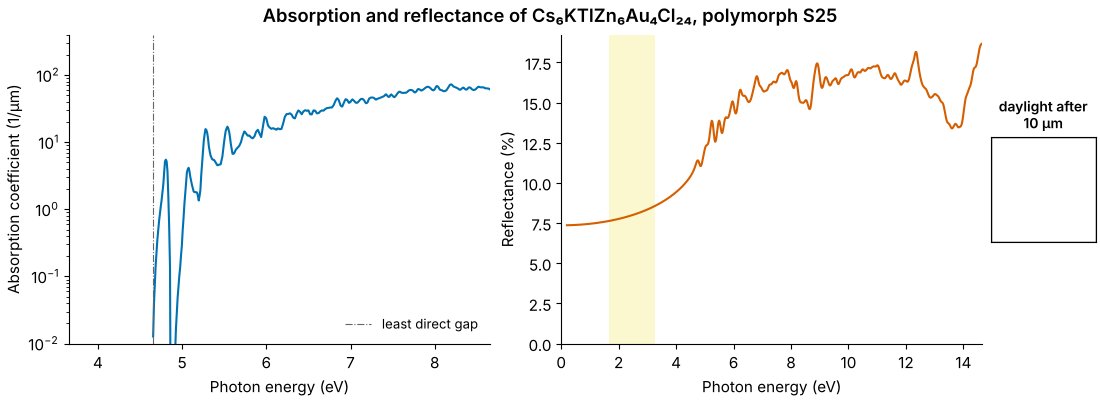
The absorption coefficient of the mean permittivity (left), and the reflectance face on as a mean over polarisations, smoothed by 0.05 eV (middle), moved up by 0.87 eV to HSE06's gap. Yellow marks the visible range. The square is the colour of daylight after 10 µm of the crystal, with no loss to reflection.

Daylight that has passed 10 µm of the crystal has the CIELAB coordinates L* 100, a* 0, b* 0, which is colourless. With no shift it has L* 100, a* 0, b* 0, which is colourless. Daylight and the eye are the CIE's standards, D65 and the observer of 1931.

These are the most prominent peaks of the mean ε₂ between bands below 15 eV, after smoothing by 0.1 eV. The shares are those of the transitions within 0.25 eV of each, by the shells on which they start and end.

| Energy (eV) | ε₂ | Largest shares |
| --- | --- | --- |
| 7.88 | 3.10 | Cl p → Cl p 12% and Cl p → Zn s 11% |
| 8.92 | 3.22 | Cl p → Cs d 12% and Cl p → Cl p 10% |

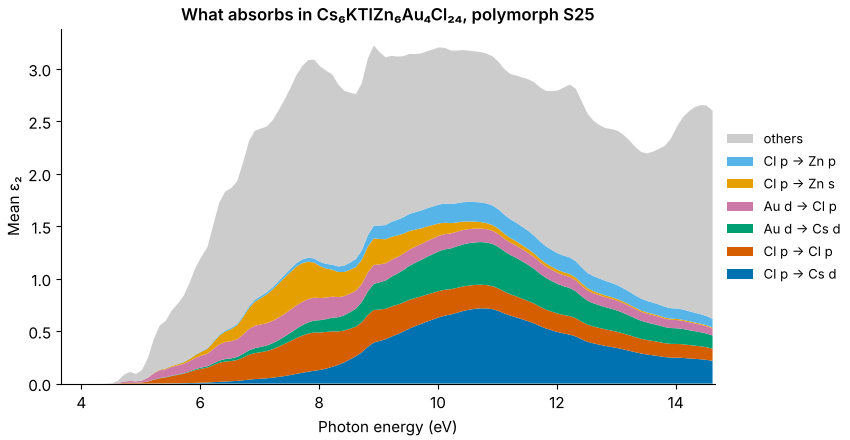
The mean ε₂, moved up by 0.87 eV to HSE06's gap, smoothed by 0.1 eV and split by the shells on which its transitions start and end. The shares are those at the coarser mesh's points, by the states' weights in the atoms' spheres.

#### Energy loss and films

A fast electron loses energy in proportion to −Im(1/ε), which peaks at a plasmon, where ε₁ passes through zero. A peak at which ε₁ stays far from zero comes from transitions between bands, and the main plasmon can lie above the range shown. Local fields, which are left out, move such peaks, and transitions above 30 eV count here only by their static part. The curve is highest near the end of its range, and isn't reliable there, since local fields can damp such a rise strongly and the calculated bands are running out.

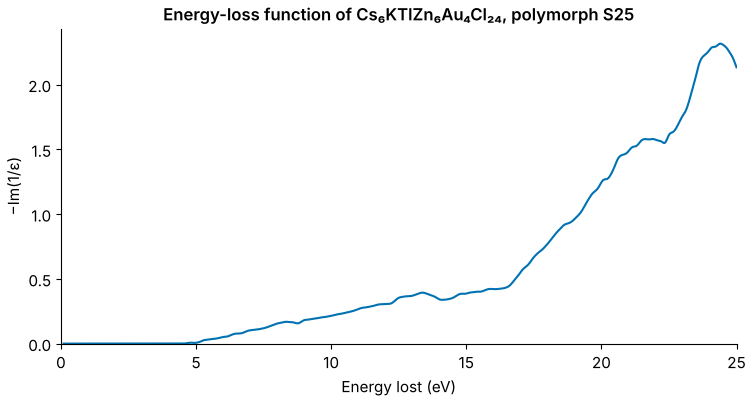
The loss function of the mean permittivity, as fast electrons would see it at small angles, moved up by 0.87 eV to HSE06's gap, smoothed by 0.1 eV.

A free-standing film of thickness d passes the share |(1 − r²) e^(iδ) / (1 − r² e^(2iδ))|² of the light, with r = (√ε − 1)/(√ε + 1) and δ = 2π √ε d/λ. The table gives it in %, for the mean permittivity.

| Wavelength (nm) | 50 nm | 200 nm | 1000 nm |
| --- | --- | --- | --- |
| 193 | 20.2 | 0.4 | 0.0 |
| 248 | 85.3 | 63.6 | 54.2 |
| 355 | 70.4 | 97.7 | 73.2 |
| 405 | 72.0 | 87.2 | 99.6 |
| 486 | 75.8 | 72.6 | 75.6 |
| 589 | 80.5 | 88.2 | 99.7 |
| 656 | 83.1 | 97.9 | 75.6 |
| 1064 | 92.1 | 78.8 | 81.6 |
| 1550 | 96.0 | 74.7 | 84.7 |
| 2500 | 98.4 | 83.1 | 76.4 |

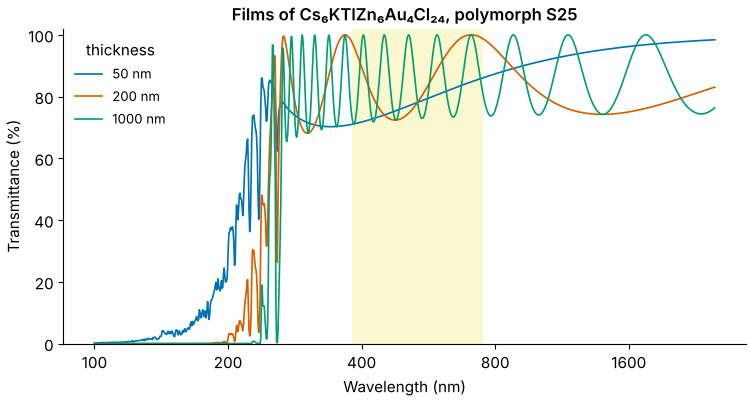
The transmittance of free-standing films of fine grains, with their interference fringes, moved up by 0.87 eV to HSE06's gap. Yellow marks the visible range.

#### Refractive index

Under the gap the principal indices are the roots of the tensor's eigenvalues, and the birefringence is the greatest less the least. The lattice's part, which lowers the index in the infrared, is left out.

| Wavelength (nm) | Least | Middle | Greatest | Mean | Birefringence |
| --- | --- | --- | --- | --- | --- |
| 355 | 1.819 | 1.845 | 1.864 | 1.843 | 0.045 |
| 405 | 1.794 | 1.819 | 1.834 | 1.816 | 0.041 |
| 486 | 1.771 | 1.795 | 1.808 | 1.791 | 0.037 |
| 589 | 1.756 | 1.779 | 1.791 | 1.775 | 0.035 |
| 656 | 1.750 | 1.773 | 1.784 | 1.769 | 0.034 |
| 1064 | 1.736 | 1.757 | 1.768 | 1.754 | 0.032 |
| 1550 | 1.731 | 1.753 | 1.763 | 1.749 | 0.032 |
| 2500 | 1.729 | 1.750 | 1.760 | 1.746 | 0.031 |
| 5000 | 1.727 | 1.749 | 1.759 | 1.745 | 0.031 |

The Abbe number is (n₅₈₉ − 1)/(n₄₈₆ − n₆₅₆) = 0.7754/0.02237 = 35. Infrared phonons and excitons, which are missing, would both lower it.

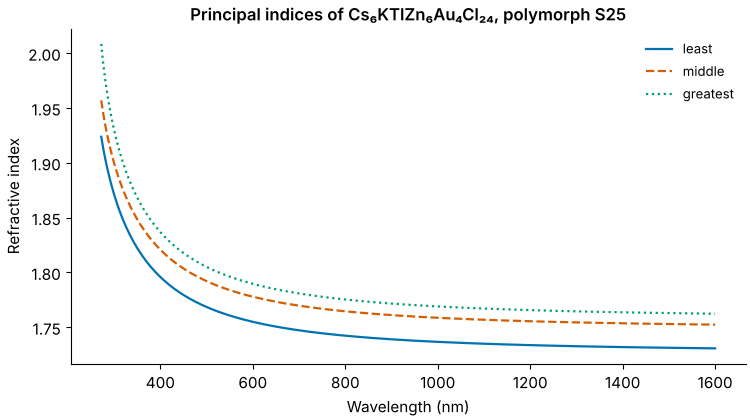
The three principal refractive indices where the crystal doesn't absorb by direct transitions, moved up by 0.87 eV to HSE06's gap. The lattice's part is left out.

Up to 3.49 eV the mean permittivity fits Sellmeier's form n² = 1.8074 + 1.2364 λ²/(λ² − 0.02790), with λ in µm, and misses by 1.6e-04 as a root mean square. From it come the group index, n − λ dn/dλ, and the dispersion of the group velocity, λ³/(2πc²) d²n/dλ². The lattice's part, which turns the dispersion negative in the infrared, is left out.

| Wavelength (nm) | Index | Group index | Dispersion (fs²/mm) |
| --- | --- | --- | --- |
| 405 | 1.816 | 1.984 | 449 |
| 486 | 1.791 | 1.896 | 314 |
| 589 | 1.775 | 1.842 | 229 |
| 656 | 1.769 | 1.821 | 195 |
| 1064 | 1.754 | 1.772 | 106 |
| 1550 | 1.749 | 1.757 | 70 |
| 2500 | 1.746 | 1.749 | 43 |

#### Excitons

The gap is indirect, so this is the exciton between the two band edges, and not the one that light makes directly. The band structure's run gave the edges' curvatures along x, y and z, as inverse masses in units of the free electron's: 0.089, 0.094, 0.037 for holes and 1.029, 0.703, 0.861 for electrons. Their means are 0.073 and 0.864, so the reduced mass is μ = 1/(0.073 + 0.864) = 1.066. With the electronic permittivity ε = 3.04, the hydrogen model binds an exciton by 13.606 eV × μ/ε² = 1566 meV, at a radius of 0.529 Å × ε/μ = 1.5 Å. That radius is under 8 Å, the least at which the model is trusted here, so the number only says that the exciton is tightly bound.

#### Error bars

Each value was found again from the coarser mesh's spectrum, and with the gap raised by its own error bar. Its error bar is the root of the sum of the two changes' squares. That covers the sampling of the Brillouin zone alone, and not along a₂ and a₃, where both meshes have the same count. The last column has each value with r²SCAN+rVV10's own gap, and so shows how much it hangs on the functional. Neither covers excitons, local fields or the lattice's motion.

|  | Finer mesh | Coarser mesh | Gap raised by its error bar | ± | With no shift |
| --- | --- | --- | --- | --- | --- |
| Mean electronic permittivity after the shift | 3.044 | 3.037 | 3.042 | 0.007 | 3.239 |
| Least principal permittivity | 2.983 | 2.977 | 2.981 | 0.006 | 3.169 |
| Greatest principal permittivity | 3.091 | 3.084 | 3.089 | 0.007 | 3.296 |
| Mean index at 589 nm | 1.7754 | 1.7736 | 1.7747 | 0.0019 | 1.8433 |
| Birefringence at 589 nm without local fields | 0.0348 | 0.0347 | 0.0348 | 0.0002 | 0.0416 |
| Abbe number | 34.7 | 34.6 | 34.8 | 0.1 | 25.5 |
| Energy at which absorption first reaches 1 per µm (eV) | 4.743 | 4.737 | 4.753 | 0.012 | 3.883 |
| Absorption 0.5 eV above the least direct gap (1/µm) | 1.81 | 1.71 | 1.75 | 0.12 | 1.43 |
| Absorption 1 eV above the least direct gap (1/µm) | 8.21 | 8.37 | 8.27 | 0.18 | 6.93 |
| Reflectance at 589 nm (%) | 7.81 | 7.78 | 7.80 | 0.03 | 8.80 |

The error bar of HSE06's gaps is the 0.0100 eV between its two meshes, and covers the mesh alone.

#### Limits

The shift rests on HSE06. Another hybrid can give another gap, which the error bars don't cover.

The exciton's radius is too small for the hydrogen model, so its binding is only a rough size.

Local fields differ between the axes, so they can change the birefringence by far more than its error bar here. A self-consistent response to a field includes them, and this spectrum doesn't.



Further known sources of error: the limited number of empty bands.

## Carrier masses of Cs6KTlZn6Au4Cl24 (S25)

The bands are VASP's, in r²SCAN, with a Hubbard U where the polymorph has one.

The values are those of state S25, which stands for the polymorph.

### The bands

The cell, in Å, is the one relaxed in r²SCAN+rVV10, with 42 atoms. Tensors below are in its Cartesian frame, directions in square brackets are the nearest short multiples of its vectors, within 8°, and k-points are fractions of its reciprocal vectors.

```
   10.1757     0.0115    -0.0030
   -3.1623    11.9375     0.0086
   -4.8366    -5.1672    10.2686
```

The density was found in r²SCAN without spin–orbit coupling, in VASP, with plane waves to 500 eV on a 3×3×3 mesh. rVV10, which serves the forces, is left out.

VASP printed these iterations, with the energy, its change and the residuals:

```
       N       E                     dE             d eps       ncg     rms          rms(c)
DAV:   1    -0.682190226765E+03   -0.68219E+03   -0.13803E+01 11895   0.349E+01    0.130E+01
DAV:   2    -0.681957164519E+03    0.23306E+00   -0.25649E+00 11910   0.246E+01    0.718E+00
DAV:   3    -0.681912704513E+03    0.44460E-01   -0.62204E-01 11970   0.424E+00    0.154E+00
DAV:   4    -0.681912235543E+03    0.46897E-03   -0.13513E-01 12600   0.380E+00    0.865E-01
DAV:   5    -0.681910721806E+03    0.15137E-02   -0.25718E-02 12210   0.125E+00    0.426E-01
DAV:   6    -0.681909587834E+03    0.11340E-02   -0.38696E-03 11910   0.727E-01    0.220E-01
DAV:   7    -0.681909385534E+03    0.20230E-03   -0.24528E-03 11055   0.316E-01    0.101E-01
DAV:   8    -0.681909156116E+03    0.22942E-03   -0.33186E-04  6945   0.286E-01    0.473E-02
DAV:   9    -0.681909140406E+03    0.15710E-04   -0.59868E-04  7695   0.130E-01    0.418E-02
DAV:  10    -0.681909126198E+03    0.14208E-04   -0.82337E-05  5250   0.135E-01    0.371E-02
DAV:  11    -0.681909130711E+03   -0.45134E-05   -0.98290E-05  5280   0.664E-02    0.248E-02
DAV:  12    -0.681909127235E+03    0.34763E-05   -0.68975E-05  4995   0.961E-02
   1 F= -.68190913E+03 E0= -.68190913E+03  d E =-.421983E-81
```

Transport needs the bands' slopes within a few kT of each edge, which a uniform mesh smooths over where a valley is narrow. So the levels were found on a 6×4×4 mesh. No band bends sharply enough near an edge to need a finer spacing there. The mesh has 52 distinct k-points. 27 valence and 6 conduction bands come within 1.2 eV of the edges, and BoltzTraP2 fitted each by a Fourier series that reaches 94 Å in real space. The density, the levels and the fit took 5614 s on 60 CPUs (Intel Xeon).

These are the levels in eV that VASP returned at those k-points, beginning with the nearest to either edge. V1 is the highest valence level and C1 the lowest conduction level.

| k | V3 | V2 | V1 | C1 | C2 | C3 |
| --- | --- | --- | --- | --- | --- | --- |
| (0.5, 0.5, 0.5) | 0.1762 | 0.2885 | 0.5479 | 4.5406 | 4.8069 | 4.9179 |
| (0, 0, 0) | 0.1605 | 0.2495 | 0.5024 | 4.3253 | 4.9136 | 4.9295 |
| (0.5, 0.5, 0.25) | 0.1708 | 0.2886 | 0.5460 | 4.5437 | 4.7656 | 4.9928 |
| (0.5, 0.5, 0) | 0.1653 | 0.2882 | 0.5445 | 4.5451 | 4.7544 | 5.0360 |
| (0.5, 0.25, 0.5) | 0.1753 | 0.2850 | 0.5432 | 4.5293 | 4.7780 | 4.9583 |
| (0.333, 0.5, −0.25) | 0.1711 | 0.2805 | 0.5431 | 4.5139 | 4.7916 | 4.9522 |
| (0.5, 0.25, −0.25) | 0.1749 | 0.2846 | 0.5428 | 4.5382 | 4.8091 | 4.9614 |
| (0.5, 0.25, 0.25) | 0.1702 | 0.2854 | 0.5419 | 4.5313 | 4.7546 | 5.0176 |
| (0.5, 0.25, 0) | 0.1695 | 0.2853 | 0.5414 | 4.5397 | 4.7882 | 5.0197 |
| (0.333, 0.5, 0) | 0.1675 | 0.2799 | 0.5412 | 4.5151 | 4.7622 | 5.0186 |
| (0.333, −0.25, 0.5) | 0.1751 | 0.2786 | 0.5409 | 4.5285 | 4.7728 | 4.9200 |
| (0.333, 0.5, 0.5) | 0.1722 | 0.2782 | 0.5393 | 4.5219 | 4.7825 | 4.9189 |
| (0.333, 0.25, 0.25) | 0.1686 | 0.2781 | 0.5388 | 4.5506 | 4.7202 | 5.0125 |
| (0.5, 0, 0.5) | 0.1728 | 0.2820 | 0.5388 | 4.5141 | 4.7692 | 4.9870 |
| (0.333, 0.25, 0) | 0.1714 | 0.2782 | 0.5386 | 4.5232 | 4.7938 | 4.9955 |
| (0.5, 0, 0.25) | 0.1730 | 0.2808 | 0.5386 | 4.5273 | 4.7862 | 5.0000 |
| (0.5, 0, 0) | 0.1735 | 0.2799 | 0.5379 | 4.5393 | 4.8163 | 4.9934 |
| (0.333, −0.25, −0.25) | 0.1687 | 0.2787 | 0.5378 | 4.4805 | 4.7865 | 4.9838 |
| (0.333, 0.5, 0.25) | 0.1685 | 0.2772 | 0.5366 | 4.5260 | 4.7358 | 5.0024 |
| (0.333, 0, 0.25) | 0.1743 | 0.2753 | 0.5365 | 4.5414 | 4.7559 | 4.9812 |
| (0.333, 0, 0.5) | 0.1699 | 0.2759 | 0.5352 | 4.5044 | 4.7614 | 4.9694 |
| (0.333, −0.25, 0.25) | 0.1727 | 0.2754 | 0.5348 | 4.5144 | 4.7858 | 4.9616 |
| (0.333, 0.25, −0.25) | 0.1702 | 0.2747 | 0.5337 | 4.4831 | 4.8469 | 4.9311 |
| (0.333, 0.25, 0.5) | 0.1675 | 0.2754 | 0.5334 | 4.4997 | 4.7668 | 4.9672 |
| (0.167, 0.5, 0) | 0.1715 | 0.2691 | 0.5319 | 4.4599 | 4.7840 | 4.9757 |
| (0.333, −0.25, 0) | 0.1653 | 0.2755 | 0.5319 | 4.4695 | 4.8081 | 5.0134 |
| (0.167, 0.25, 0.25) | 0.1693 | 0.2704 | 0.5304 | 4.5143 | 4.7227 | 4.9695 |
| (0.167, 0.5, −0.25) | 0.1687 | 0.2678 | 0.5293 | 4.4665 | 4.7991 | 4.9144 |
| (0.333, 0, 0) | 0.1705 | 0.2719 | 0.5292 | 4.4792 | 4.8400 | 4.9824 |
| (0.167, −0.25, −0.25) | 0.1684 | 0.2669 | 0.5291 | 4.4432 | 4.8101 | 4.9212 |
| (0.167, −0.25, 0.5) | 0.1688 | 0.2665 | 0.5285 | 4.5064 | 4.7380 | 4.9005 |
| (0.333, 0, −0.25) | 0.1661 | 0.2740 | 0.5283 | 4.4515 | 4.8302 | 4.9786 |
| (0.167, 0, 0.5) | 0.1673 | 0.2674 | 0.5278 | 4.4945 | 4.7360 | 4.9286 |
| (0, 0.5, 0) | 0.1722 | 0.2663 | 0.5257 | 4.4346 | 4.8010 | 4.9471 |
| (0, 0.25, 0.25) | 0.1692 | 0.2660 | 0.5247 | 4.4586 | 4.7762 | 4.9165 |
| (0.167, 0.25, 0) | 0.1715 | 0.2651 | 0.5242 | 4.4383 | 4.8334 | 4.9529 |
| (0.167, 0.5, 0.25) | 0.1681 | 0.2639 | 0.5241 | 4.4792 | 4.7219 | 4.9895 |
| (0, 0, 0.5) | 0.1665 | 0.2656 | 0.5240 | 4.4958 | 4.7156 | 4.9080 |
| (0.167, 0, 0.25) | 0.1712 | 0.2641 | 0.5236 | 4.4683 | 4.7807 | 4.9407 |
| (0.167, 0.5, 0.5) | 0.1654 | 0.2634 | 0.5212 | 4.4913 | 4.7128 | 4.9490 |
| (0.167, 0.25, 0.5) | 0.1616 | 0.2641 | 0.5206 | 4.4752 | 4.7260 | 4.9660 |
| (0, 0.5, 0.25) | 0.1673 | 0.2625 | 0.5195 | 4.4495 | 4.7513 | 4.9494 |
| (0.167, −0.25, 0) | 0.1646 | 0.2598 | 0.5192 | 4.3910 | 4.8315 | 4.9816 |
| (0, 0.25, 0.5) | 0.1625 | 0.2617 | 0.5180 | 4.4824 | 4.7038 | 4.9358 |
| (0.167, −0.25, 0.25) | 0.1657 | 0.2581 | 0.5174 | 4.4374 | 4.7779 | 4.9614 |
| (0.167, 0.25, −0.25) | 0.1640 | 0.2605 | 0.5155 | 4.4092 | 4.8430 | 4.9272 |
| (0.167, 0, −0.25) | 0.1608 | 0.2613 | 0.5152 | 4.3876 | 4.8530 | 4.9381 |
| (0, 0.25, 0) | 0.1687 | 0.2564 | 0.5144 | 4.3760 | 4.8560 | 4.9401 |
| (0, 0, 0.25) | 0.1643 | 0.2566 | 0.5127 | 4.3932 | 4.8324 | 4.9174 |
| (0, 0.5, 0.5) | 0.1627 | 0.2585 | 0.5118 | 4.4786 | 4.6766 | 4.9678 |
| (0.167, 0, 0) | 0.1640 | 0.2569 | 0.5115 | 4.3740 | 4.8823 | 4.9554 |
| (0, 0.25, −0.25) | 0.1619 | 0.2528 | 0.5072 | 4.3866 | 4.7980 | 4.9552 |

BoltzTraP2 returned 0.5479 eV for the valence band's top and 4.3253 eV for the conduction band's bottom. Their difference is a gap of 3.777 eV, against 3.746 eV in the run that relaxed the cell, which had rVV10 and other settings. A semilocal gap is too narrow, and a hybrid functional widens it by mixing in exact exchange. In separate runs in our DFT code, the dielectric-dependent hybrid of r²SCAN made this state's gap 2.532 eV wider than r²SCAN did, so for transport the two sides were moved that much further apart. That matters only for carriers that heat excites across it, and leaves the masses as they are.

A series can swing between its points, so 40 further k-points beside the edges were calculated and kept out of the fit:

| k | V1 calculated | V1 fitted | C1 calculated | C1 fitted |
| --- | --- | --- | --- | --- |
| (0, 0.007, −0.018) | 0.5025 | 0.5024 | 4.3256 | 4.3256 |
| (0.054, −0.039, −0.013) | 0.5037 | 0.5037 | 4.3300 | 4.3298 |
| (−0.063, −0.024, 0.048) | 0.5037 | 0.5037 | 4.3320 | 4.3319 |
| (0.047, −0.102, 0.088) | 0.5043 | 0.5044 | 4.3401 | 4.3390 |
| (0, 0.257, −0.018) | 0.5140 | 0.5140 | 4.3753 | 4.3753 |
| (0.054, 0.211, −0.013) | 0.5125 | 0.5127 | 4.3731 | 4.3730 |
| (−0.063, 0.226, 0.048) | 0.5151 | 0.5151 | 4.3720 | 4.3718 |
| (0.047, 0.148, 0.088) | 0.5134 | 0.5135 | 4.3790 | 4.3789 |
| (0, 0.257, −0.268) | 0.5075 | 0.5075 | 4.3929 | 4.3933 |
| (0.054, 0.211, −0.263) | 0.5071 | 0.5072 | 4.3823 | 4.3821 |
| (−0.063, 0.226, −0.202) | 0.5082 | 0.5082 | 4.3808 | 4.3801 |
| (0.047, 0.148, −0.162) | 0.5049 | 0.5050 | 4.3510 | 4.3498 |
| (0.166, 0.007, −0.018) | 0.5112 | 0.5112 | 4.3715 | 4.3716 |
| (0.22, −0.039, −0.013) | 0.5164 | 0.5164 | 4.3978 | 4.3976 |
| (0.104, −0.024, 0.048) | 0.5069 | 0.5069 | 4.3512 | 4.3507 |
| (0.214, −0.102, 0.088) | 0.5176 | 0.5177 | 4.4129 | 4.4121 |
| (0.166, 0.007, −0.268) | 0.5158 | 0.5158 | 4.3925 | 4.3928 |
| (0.22, −0.039, −0.263) | 0.5210 | 0.5209 | 4.4092 | 4.4097 |
| (0.104, −0.024, −0.202) | 0.5111 | 0.5111 | 4.3663 | 4.3657 |
| (0.214, −0.102, −0.162) | 0.5195 | 0.5195 | 4.3933 | 4.3932 |
| (0.333, −0.493, −0.268) | 0.5431 | 0.5431 | 4.5141 | 4.5143 |
| (0.387, 0.461, −0.263) | 0.5453 | 0.5452 | 4.5273 | 4.5276 |
| (0.27, 0.476, −0.202) | 0.5387 | 0.5387 | 4.4935 | 4.4931 |
| (0.381, 0.398, −0.162) | 0.5441 | 0.5440 | 4.5283 | 4.5276 |
| (0.5, 0.257, 0.482) | 0.5433 | 0.5433 | 4.5296 | 4.5294 |
| (−0.446, 0.211, 0.487) | 0.5428 | 0.5428 | 4.5287 | 4.5278 |
| (0.437, 0.226, −0.452) | 0.5401 | 0.5400 | 4.5161 | 4.5167 |
| (−0.453, 0.148, −0.412) | 0.5415 | 0.5416 | 4.5326 | 4.5318 |
| (0.5, −0.493, −0.018) | 0.5445 | 0.5445 | 4.5451 | 4.5451 |
| (−0.446, 0.461, −0.013) | 0.5436 | 0.5436 | 4.5387 | 4.5390 |
| (0.437, 0.476, 0.048) | 0.5438 | 0.5438 | 4.5430 | 4.5429 |
| (−0.453, 0.398, 0.088) | 0.5435 | 0.5436 | 4.5333 | 4.5333 |
| (0.5, −0.493, 0.232) | 0.5458 | 0.5458 | 4.5440 | 4.5439 |
| (−0.446, 0.461, 0.237) | 0.5463 | 0.5463 | 4.5377 | 4.5369 |
| (0.437, 0.476, 0.298) | 0.5438 | 0.5438 | 4.5420 | 4.5420 |
| (−0.453, 0.398, 0.338) | 0.5464 | 0.5464 | 4.5363 | 4.5353 |
| (0.5, −0.493, 0.482) | 0.5479 | 0.5479 | 4.5407 | 4.5406 |
| (−0.446, 0.461, 0.487) | 0.5472 | 0.5472 | 4.5391 | 4.5392 |
| (0.437, 0.476, −0.452) | 0.5467 | 0.5467 | 4.5361 | 4.5363 |
| (−0.453, 0.398, −0.412) | 0.5463 | 0.5463 | 4.5410 | 4.5418 |

Over all the bands, weighted by how near each level is to its edge, the root mean square miss is 0.4 meV. The series doesn't overshoot the calculated edges.

### Valleys and band edges

A valley is a minimum of a band's distance from the gap. Minima with a barrier of under 15 meV between them count as one valley, which is placed at a point of symmetry if it holds one, and its depth is that of its lowest point. These lie within 0.3 eV of their edge. Copies are those that symmetry makes, less any that are joined in that way, and more copies or bands hold more carriers at the same energy.

| Carriers | k | Depth (eV) | Copies | Bands |
| --- | --- | --- | --- | --- |
| holes | (0.5, 0.5, 0.5) | 0.000 | 1 | 1 |
| holes | (0.5, 0.5, 0.5) | 0.259 | 1 | 1 |
| electrons | (0, 0, 0) | 0.000 | 1 | 1 |

The highest valence band is 0.05 eV wide among the calculated points, and the lowest conduction band 0.23 eV.

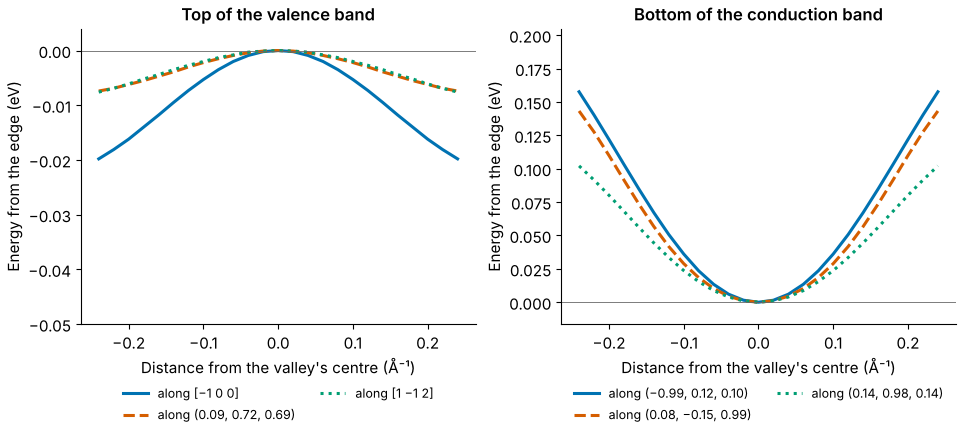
The interpolated bands of Cs6KTlZn6Au4Cl24 (S25) near each edge, in r²SCAN, along the three principal axes of that side's conductivity. Thick lines are the band at the edge, and thin ones any of the next three that come into view. The two panels have their own scales.

The band at the holes' edge, in eV from that edge, through k = (0.5, 0.5, 0.5):

| Distance (Å⁻¹) | Along [−1 0 0] | Along (0.09, 0.72, 0.69) | Along [1 −1 2] |
| --- | --- | --- | --- |
| −0.24 | −0.0198 | −0.0074 | −0.0076 |
| −0.22 | −0.0181 | −0.0069 | −0.0069 |
| −0.20 | −0.0162 | −0.0062 | −0.0061 |
| −0.18 | −0.0140 | −0.0055 | −0.0052 |
| −0.16 | −0.0118 | −0.0047 | −0.0044 |
| −0.14 | −0.0095 | −0.0039 | −0.0035 |
| −0.12 | −0.0073 | −0.0030 | −0.0027 |
| −0.10 | −0.0053 | −0.0022 | −0.0020 |
| −0.08 | −0.0035 | −0.0015 | −0.0013 |
| −0.06 | −0.0020 | −0.0009 | −0.0008 |
| −0.04 | −0.0009 | −0.0004 | −0.0003 |
| −0.02 | −0.0002 | −0.0001 | −0.0001 |
| 0.00 | 0.0000 | 0.0000 | 0.0000 |
| 0.02 | −0.0002 | −0.0001 | −0.0001 |
| 0.04 | −0.0009 | −0.0004 | −0.0003 |
| 0.06 | −0.0020 | −0.0009 | −0.0008 |
| 0.08 | −0.0035 | −0.0015 | −0.0013 |
| 0.10 | −0.0053 | −0.0022 | −0.0020 |
| 0.12 | −0.0073 | −0.0030 | −0.0027 |
| 0.14 | −0.0095 | −0.0039 | −0.0035 |
| 0.16 | −0.0118 | −0.0047 | −0.0044 |
| 0.18 | −0.0140 | −0.0055 | −0.0052 |
| 0.20 | −0.0162 | −0.0062 | −0.0061 |
| 0.22 | −0.0181 | −0.0069 | −0.0069 |
| 0.24 | −0.0198 | −0.0074 | −0.0076 |

Its rise is its mean move away from the gap at ±0.04 Å⁻¹, and a parabola has m/mₑ = 3.81 eV Å² × k² over that rise. These masses are the fitted series' at this one point, and the next section's average over all the warm carriers. A rise that is smaller than the fit's miss of 0.4 meV gives only a rough one.

| Along | Rise (meV) | Mass (mₑ) |
| --- | --- | --- |
| [−1 0 0] | 0.90 | 6.8 |
| (0.09, 0.72, 0.69) | 0.40 | 15 |
| [1 −1 2] | 0.30 | 20 |

The band at the electrons' edge, in eV from that edge, through k = (0, 0, 0):

| Distance (Å⁻¹) | Along (−0.99, 0.12, 0.10) | Along (0.08, −0.15, 0.99) | Along (0.14, 0.98, 0.14) |
| --- | --- | --- | --- |
| −0.24 | 0.1576 | 0.1432 | 0.1021 |
| −0.22 | 0.1402 | 0.1275 | 0.0915 |
| −0.20 | 0.1219 | 0.1099 | 0.0801 |
| −0.18 | 0.1032 | 0.0915 | 0.0681 |
| −0.16 | 0.0848 | 0.0735 | 0.0561 |
| −0.14 | 0.0671 | 0.0567 | 0.0444 |
| −0.12 | 0.0507 | 0.0417 | 0.0335 |
| −0.10 | 0.0361 | 0.0289 | 0.0237 |
| −0.08 | 0.0235 | 0.0184 | 0.0154 |
| −0.06 | 0.0134 | 0.0103 | 0.0087 |
| −0.04 | 0.0060 | 0.0045 | 0.0039 |
| −0.02 | 0.0015 | 0.0011 | 0.0010 |
| 0.00 | 0.0000 | 0.0000 | 0.0000 |
| 0.02 | 0.0015 | 0.0011 | 0.0010 |
| 0.04 | 0.0060 | 0.0045 | 0.0039 |
| 0.06 | 0.0134 | 0.0103 | 0.0087 |
| 0.08 | 0.0235 | 0.0184 | 0.0154 |
| 0.10 | 0.0361 | 0.0289 | 0.0237 |
| 0.12 | 0.0507 | 0.0417 | 0.0335 |
| 0.14 | 0.0671 | 0.0567 | 0.0444 |
| 0.16 | 0.0848 | 0.0735 | 0.0561 |
| 0.18 | 0.1032 | 0.0915 | 0.0681 |
| 0.20 | 0.1219 | 0.1099 | 0.0801 |
| 0.22 | 0.1402 | 0.1275 | 0.0915 |
| 0.24 | 0.1576 | 0.1432 | 0.1021 |

Its rises and masses are found in the same way.

| Along | Rise (meV) | Mass (mₑ) |
| --- | --- | --- |
| (−0.99, 0.12, 0.10) | 6.00 | 1.0 |
| (0.08, −0.15, 0.99) | 4.50 | 1.4 |
| (0.14, 0.98, 0.14) | 3.90 | 1.6 |

### Effective masses

The mass that counts for conduction averages over every valley and band that the carriers occupy. With one time τ between collisions, σ = ne²τ/m, so the calculated σ/τ and n give the tensor 1/m without any knowledge of τ.

For holes at 300 K, BoltzTraP2 returned these densities and conductivities, with σ/τ in 10¹⁶ S/(m s):

| Fermi level into the band (eV) | Holes per cm³ | xx | xy | xz | yy | yz | zz |
| --- | --- | --- | --- | --- | --- | --- | --- |
| −0.290 | 1.14×10¹⁶ | 0.0014 | −0.0001 | −0.0001 | 0.0003 | 0.0001 | 0.0002 |
| −0.270 | 2.48×10¹⁶ | 0.0031 | −0.0002 | −0.0001 | 0.0006 | 0.0003 | 0.0005 |
| −0.250 | 5.37×10¹⁶ | 0.0068 | −0.0003 | −0.0003 | 0.0012 | 0.0007 | 0.0012 |
| −0.230 | 1.16×10¹⁷ | 0.0147 | −0.0007 | −0.0006 | 0.0027 | 0.0015 | 0.0025 |
| −0.210 | 2.52×10¹⁷ | 0.0318 | −0.0015 | −0.0014 | 0.0058 | 0.0033 | 0.0055 |
| −0.190 | 5.47×10¹⁷ | 0.0690 | −0.0033 | −0.0029 | 0.0125 | 0.0071 | 0.0119 |
| −0.170 | 1.19×10¹⁸ | 0.1495 | −0.0072 | −0.0064 | 0.0270 | 0.0155 | 0.0258 |
| −0.150 | 2.57×10¹⁸ | 0.3234 | −0.0156 | −0.0138 | 0.0584 | 0.0335 | 0.0558 |
| −0.130 | 5.55×10¹⁸ | 0.6985 | −0.0337 | −0.0298 | 0.1261 | 0.0724 | 0.1205 |
| −0.110 | 1.20×10¹⁹ | 1.5018 | −0.0726 | −0.0642 | 0.2712 | 0.1559 | 0.2595 |
| −0.090 | 2.57×10¹⁹ | 3.1991 | −0.1550 | −0.1376 | 0.5775 | 0.3332 | 0.5545 |
| −0.070 | 5.46×10¹⁹ | 6.6815 | −0.3255 | −0.2909 | 1.2058 | 0.7006 | 1.1659 |

Between those rows, the 1.0×10¹⁷ holes per cm³ of a net doping of 10¹⁷ have this σ/τ, in the same unit:

```
    0.012615    -0.000608    -0.000537
   -0.000608     0.002278     0.001306
   -0.000537     0.001306     0.002174
```

Dividing by ne²/mₑ = 0.2818, also in that unit, gives 1/m in 1/mₑ:

```
    0.04477    -0.00216    -0.00191
   -0.00216     0.00808     0.00464
   -0.00191     0.00464     0.00771
```

Its principal masses are 22 along [1 0 0], over 30 along (0.09, 0.72, 0.69) and over 30 along [1 −1 2]. The conductivity mass of grains side by side is their harmonic mean, 49.5 mₑ, which says only that the band is flat and its carriers are localised. The Fermi level lies 0.234 eV from the edge, inside the gap, where one parabolic band of free electrons would hold 2.95×10¹⁵ per cm³. The density-of-states mass is therefore (1.00×10¹⁷/2.95×10¹⁵)^(2/3) = 10.5 mₑ.

With four different tenths of the k-points left out of the fit, though never the two at the edges, the conductivity mass is 49.46, 49.58, 49.50 and 49.61. Its largest change, 0.077 mₑ, is taken as the error from the sampling.

For electrons at 300 K, BoltzTraP2 returned these densities and conductivities, with σ/τ in 10¹⁶ S/(m s):

| Fermi level into the band (eV) | Electrons per cm³ | xx | xy | xz | yy | yz | zz |
| --- | --- | --- | --- | --- | --- | --- | --- |
| −0.210 | 1.25×10¹⁶ | 0.0271 | −0.0015 | −0.0006 | 0.0163 | −0.0008 | 0.0225 |
| −0.190 | 2.70×10¹⁶ | 0.0588 | −0.0032 | −0.0013 | 0.0352 | −0.0018 | 0.0488 |
| −0.170 | 5.86×10¹⁶ | 0.1274 | −0.0070 | −0.0028 | 0.0764 | −0.0040 | 0.1057 |
| −0.150 | 1.27×10¹⁷ | 0.2760 | −0.0151 | −0.0060 | 0.1654 | −0.0086 | 0.2290 |
| −0.130 | 2.75×10¹⁷ | 0.5974 | −0.0328 | −0.0130 | 0.3580 | −0.0186 | 0.4957 |
| −0.110 | 5.94×10¹⁷ | 1.2913 | −0.0708 | −0.0282 | 0.7737 | −0.0403 | 1.0714 |
| −0.090 | 1.28×10¹⁸ | 2.7821 | −0.1526 | −0.0606 | 1.6662 | −0.0874 | 2.3083 |
| −0.070 | 2.75×10¹⁸ | 5.9530 | −0.3269 | −0.1294 | 3.5615 | −0.1898 | 4.9393 |
| −0.050 | 5.82×10¹⁸ | 12.5602 | −0.6910 | −0.2716 | 7.4979 | −0.4128 | 10.4220 |
| −0.030 | 1.20×10¹⁹ | 25.7922 | −1.4243 | −0.5510 | 15.3269 | −0.8983 | 21.4006 |
| −0.010 | 2.40×10¹⁹ | 50.5210 | −2.8080 | −1.0516 | 29.7515 | −1.9446 | 41.9016 |
| +0.010 | 4.49×10¹⁹ | 92.2421 | −5.1750 | −1.8177 | 53.4105 | −4.1213 | 76.3668 |
| +0.030 | 7.84×10¹⁹ | 154.4890 | −8.7558 | −2.7225 | 86.8740 | −8.3259 | 127.2100 |

Between those rows, the 1.0×10¹⁷ electrons per cm³ of a net doping of 10¹⁷ have this σ/τ, in the same unit:

```
    0.2174    -0.0119    -0.0047
   -0.0119     0.1303    -0.0067
   -0.0047    -0.0067     0.1804
```

Dividing by ne²/mₑ = 0.2818, also in that unit, gives 1/m in 1/mₑ:

```
    0.771    -0.042    -0.017
   -0.042     0.462    -0.024
   -0.017    -0.024     0.640
```

Its principal masses are 1.3 along (0.99, −0.12, −0.10), 1.6 along (0.08, −0.15, 0.99) and 2.2 along [1 2 0]. The conductivity mass of grains side by side is their harmonic mean, 1.60 mₑ. The Fermi level lies 0.156 eV from the edge, inside the gap, where one parabolic band of free electrons would hold 5.96×10¹⁶ per cm³. The density-of-states mass is therefore (1.00×10¹⁷/5.96×10¹⁶)^(2/3) = 1.41 mₑ.

With four different tenths of the k-points left out of the fit, though never the two at the edges, the conductivity mass is 1.590, 1.593, 1.606 and 1.601. Its largest change, 0.011 mₑ, is taken as the error from the sampling. BoltzTraP2's four fits and sums, for both carriers, took 14 s on 4 CPUs (AMD EPYC).

Hotter carriers reach further from the edge, where a band is no longer a parabola and other valleys begin:

| Carriers | T (K) | Lightest | Middle | Heaviest | Conductivity mass | Density-of-states mass |
| --- | --- | --- | --- | --- | --- | --- |
| holes | 300 | 22.2 | over 30 | over 30 | over 30 | 10.5 |
| holes | 600 | over 30 | over 30 | over 30 | over 30 | 6.42 |
| holes | 900 | over 30 | over 30 | over 30 | over 30 | 4.74 |
| electrons | 300 | 1.28 | 1.56 | 2.21 | 1.60 | 1.41 |
| electrons | 600 | 2.01 | 2.58 | 4.26 | 2.68 | 1.63 |
| electrons | 900 | 2.98 | 3.99 | 7.13 | 4.13 | 1.70 |

### The undoped crystal

A band holds carriers as N = 2(m kT/2πħ²)^(3/2) levels at its edge would, with m the density-of-states mass above. Heat then excites nᵢ = √(N_c N_v) exp(−E_g/2kT) of each kind. The gap is 3.777 + 2.532 = 6.309 eV, with the correction from the dielectric-dependent hybrid of r²SCAN, and is kept at its value for atoms at rest. Hybrids differ in how much exact exchange they mix in, and so in the gap. In the calculation of this polymorph's optics, HSE06 widens it by 4.615 − 3.745 = 0.870 eV. That would multiply nᵢ at 300 K by exp((2.532 − 0.870) eV/2kT), which is about 9.1×10¹³, and shows how uncertain nᵢ is.

| T (K) | N_c (per cm³) | N_v (per cm³) | E_g/2kT | nᵢ (per cm³) | Fermi level above the valence top (eV) |
| --- | --- | --- | --- | --- | --- |
| 300 | 4.21×10¹⁹ | 8.51×10²⁰ | 122.03 | 1.91×10⁻³³ | 3.194 |
| 600 | 1.47×10²⁰ | 1.16×10²¹ | 61.01 | 1.31×10⁻⁶ | 3.208 |
| 900 | 2.88×10²⁰ | 1.35×10²¹ | 40.68 | 1340 | 3.214 |

### The Hall effect

With one kind of carrier alone, a Hall measurement gives n/r in place of the carriers' density n. With one time between collisions, the factor r is 1 for a single parabolic band, and departs from it where bands are warped or where light and heavy carriers conduct together. The sums were taken on a mesh of 63×45×49. For each carrier, S is the sum of v²(−∂f/∂E) along an axis, in 1/mₑ, and A is that of the slopes times the band's curvature in the plane of two axes, in 1/mₑ². For a field along axis 3, r₃ = A₁₂/(S₁S₂), and likewise for the others. None is given where the carriers would have to move along an axis with a mass over 3, since they would hop. A time that changes with energy would raise r. The fit and these sums took 7 s on 16 CPUs (Intel Xeon).

For electrons, axes 1, 2 and 3 lie along (−0.99, 0.12, 0.10), (0.08, −0.15, 0.99) and [1 2 0].

| T (K) | Per cm³ | S₁ | S₂ | S₃ | A₂₃ | A₁₃ | A₁₂ | r₁ | r₂ | r₃ |
| --- | --- | --- | --- | --- | --- | --- | --- | --- | --- | --- |
| 300 | 10¹⁷ | 0.7787 | 0.6422 | 0.4532 | 0.3146 | 0.3792 | 0.5256 | 1.08 | 1.07 | 1.05 |
| 300 | 10¹⁹ | 0.7687 | 0.6349 | 0.4436 | 0.3059 | 0.3678 | 0.5144 | 1.09 | 1.08 | 1.05 |
| 300 | 10²⁰ | 0.6858 | 0.5658 | 0.3628 | 0.2337 | 0.2772 | 0.4199 | 1.14 | 1.11 | 1.08 |
| 600 | 10¹⁷ | 0.4967 | 0.3871 | 0.2358 | 0.1440 | 0.1729 | 0.2696 | 1.58 | 1.48 | 1.40 |
| 600 | 10¹⁹ | 0.4914 | 0.3822 | 0.2317 | 0.1408 | 0.1690 | 0.2647 | 1.59 | 1.49 | 1.41 |
| 600 | 10²⁰ | 0.4456 | 0.3403 | 0.1976 | 0.1146 | 0.1376 | 0.2245 | 1.71 | 1.56 | 1.48 |
| 900 | 10¹⁷ | 0.3336 | 0.2510 | 0.1420 | 0.07914 | 0.09541 | 0.1575 | 2.23 | 2.02 | 1.88 |
| 900 | 10¹⁹ | 0.3305 | 0.2483 | 0.1401 | 0.07778 | 0.09379 | 0.1553 | 2.24 | 2.03 | 1.89 |
| 900 | 10²⁰ | 0.3042 | 0.2257 | 0.1241 | 0.06648 | 0.08030 | 0.1362 | 2.39 | 2.13 | 1.99 |

### Limits

A mass's error bar is its largest change when a tenth of the k-points is left out of the fit. That covers the sampling alone, and not the functional or the model. Spin–orbit coupling is left out of S25, though heavy elements make up much of a band edge in the run that relaxed the cell, so that side's mass is uncertain. No Boltzmann mobility is given for holes. The holes' conductivity mass is over 3 electron masses, so they would go only about an atomic spacing between collisions, and band transport doesn't describe them. No Boltzmann mobility is given for electrons. It would need the static permittivity and the elastic constants of this cell from DFT. Whether the crystal can be doped is a question for its defects.
